# Simulated properties of KRbNb3TlO9, polymorph S1464

The nominal charges in KRbNb3TlO9 are K +1, Rb +1, Nb +5, Tl +1 and O -2. A structure search gave the polymorphs and their orderings their names. “The learned potential” is the interatomic potential of that search. Our DFT code, like VASP, is a plane-wave DFT code. These logs supplement a report on the compound, whose other calculations supply the inputs that aren't derived here.

S1464, an ordered state, as relaxed in r²SCAN+rVV10 with no U, in fractional coordinates:
P1; a 9.570, b 9.883, c 11.508, α 102.3, β 94.2, γ 113.0
K 0.229 0.490 0.981
K 0.420 0.821 0.330
K 0.075 0.486 0.254
K 0.253 0.184 0.410
Rb 0.590 0.837 0.080
Rb 0.582 0.150 0.646
Rb 0.752 0.519 0.019
Rb 0.411 0.160 0.917
Nb 0.395 0.796 0.795
Nb 0.597 0.196 0.213
Nb 0.191 0.859 0.074
Nb 0.471 0.464 0.259
Nb 0.736 0.467 0.458
Nb 0.933 0.868 0.873
Nb 0.525 0.533 0.733
Nb 0.803 0.131 0.937
Nb 0.065 0.125 0.127
Nb 0.273 0.546 0.533
Nb 0.868 0.206 0.403
Nb 0.140 0.806 0.593
Tl 0.941 0.508 0.746
Tl 0.917 0.844 0.339
Tl 0.091 0.171 0.682
Tl 0.730 0.819 0.589
O 0.459 0.590 0.171
O 0.189 0.710 0.141
O 0.862 0.965 0.020
O 0.805 0.360 0.312
O 0.428 0.626 0.848
O 0.006 0.258 0.042
O 0.234 0.714 0.476
O 0.661 0.075 0.315
O 0.405 0.022 0.154
O 0.378 0.532 0.399
O 0.257 0.292 0.200
O 0.295 0.820 0.931
O 0.783 0.270 0.869
O 0.531 0.387 0.799
O 0.191 0.634 0.676
O 0.139 0.031 0.985
O 0.795 0.324 0.527
O 0.335 0.924 0.708
O 0.549 0.343 0.146
O 0.992 0.743 0.964
O 0.734 0.705 0.815
O 0.695 0.157 0.079
O 0.589 0.956 0.861
O 0.645 0.512 0.594
O 0.137 0.960 0.530
O 0.904 0.087 0.492
O 0.530 0.301 0.359
O 0.475 0.708 0.649
O 0.109 0.969 0.192
O 0.675 0.586 0.358
O 0.886 0.027 0.813
O 0.334 0.413 0.612
O 0.082 0.386 0.460
O 0.027 0.834 0.736
O 0.933 0.640 0.512
O 0.961 0.150 0.262
K has 4 to 8 O at 2.60–3.09 Å (uncounted ones from 3.16); Rb has 4 to 8 O at 2.64–3.20 Å (uncounted ones from 3.29); Nb has 5 or 6 O at 1.78–2.28 Å (uncounted ones from 2.30); Tl has 3 to 5 O at 2.47–3.15 Å (uncounted ones from 2.98).
By those neighbours, the K polyhedra share edges and faces with one another and form isolated groups; the Rb polyhedra share edges and faces with one another and form isolated groups; the Nb polyhedra share corners and edges with one another and form sheets; the Tl polyhedra share corners and edges with one another and form isolated groups. All the bonds between cations and anions together form a three-dimensional network.

A calculation below may use another cell or other axes, or relax the structure again.

## Charges and bonding of KRbNb3TlO9 in polymorph S1464

It is one ordered structure, in space group P1.

Bader's analysis divides space at the surfaces across which the electron density has no gradient, so that each nucleus has a basin. The basins were found in the density of all electrons, rebuilt from the projector-augmented waves, with the weights of Yu and Trinkle in critic2. The smooth valence density was then added up in them, since a grid can't resolve the cusps at the nuclei.

The cell has 60 atoms, and these vectors in Å, which fix the axes x, y and z and all fractional coordinates: a₁ = (9.5696, 0.0071, 0.0021); a₂ = (-3.8713, 9.0933, 0.0108); a₃ = (-0.8332, -3.0301, 11.0704). The density is that of r²SCAN+rVV10 in VASP at 600 eV, on a 3×3×2 mesh of k-points, and is tabulated on a grid of 144×144×180 points.

```
       N       E                     dE             d eps       ncg     rms          rms(c)
DAV:   1    -0.994585336365E+03   -0.99459E+03   -0.70274E+01  9730   0.249E+01    0.500E+01
DAV:   2    -0.982550070920E+03    0.12035E+02   -0.44629E+01 10480   0.286E+01    0.140E+01
DAV:   3    -0.982837547737E+03   -0.28748E+00   -0.52330E+00 10980   0.922E+00    0.159E+01
DAV:   4    -0.982811853048E+03    0.25695E-01   -0.72505E-01 11680   0.321E+00    0.730E+00
DAV:   5    -0.982799066219E+03    0.12787E-01   -0.11467E-01 11620   0.163E+00    0.218E+00
DAV:   6    -0.982799534321E+03   -0.46810E-03   -0.27501E-02 11140   0.109E+00    0.107E+00
DAV:   7    -0.982798214356E+03    0.13200E-02   -0.92287E-03 10720   0.395E-01    0.103E+00
DAV:   8    -0.982798119724E+03    0.94632E-04   -0.33232E-03 12000   0.254E-01    0.747E-01
DAV:   9    -0.982798207464E+03   -0.87740E-04   -0.84147E-04 11590   0.108E-01    0.624E-01
DAV:  10    -0.982798160079E+03    0.47385E-04   -0.40916E-04 11130   0.845E-02    0.117E-01
DAV:  11    -0.982798155791E+03    0.42876E-05   -0.72761E-05  6270   0.605E-02
   1 F= -.98279816E+03 E0= -.98279816E+03  d E =-.290794E-84
```

This is critic2's table, with the atoms in order of atomic number. Volumes are in bohr³, each of 0.14818 Å³. The last column has the valence electrons in each basin, and the columns cp, ncp and mult, which label the sites, aren't used. Nor are Pop and Lap, the sums of the whole density and its Laplacian, which the cusps spoil.

```
* Integrated atomic properties
# Integrable properties 1 to 4
# Id   cp   ncp   Name  Z   mult     Volume            Pop             Lap          electrons
  1    1    1      O    8   --   1.25431913E+02  9.27894847E+00  4.61043787E-01  7.15238032E+00
  2    2    2      O    8   --   1.28211451E+02  9.13936597E+00 -9.03076874E-01  7.15357144E+00
  3    3    3      O    8   --   8.91258183E+01  9.28415501E+00 -2.00669828E+00  7.28572809E+00
  4    4    4      O    8   --   9.36226585E+01  9.33836823E+00 -1.36222181E+00  7.28806150E+00
  5    5    5      O    8   --   1.03591069E+02  9.20066377E+00  2.05339395E+00  7.23428635E+00
  6    6    6      O    8   --   1.07755085E+02  9.22459928E+00 -4.98969645E-01  7.23677104E+00
  7    7    7      O    8   --   1.07073611E+02  9.24745694E+00  2.19113046E+00  7.23280416E+00
  8    8    8      O    8   --   1.10792784E+02  9.23354952E+00  1.23756439E+00  7.23827475E+00
  9    9    9      O    8   --   1.03220755E+02  9.20630697E+00  2.42966536E-01  7.22031103E+00
  10   10   10     O    8   --   9.97632232E+01  9.20515156E+00 -5.47177820E-01  7.22561295E+00
  11   11   11     O    8   --   1.01404973E+02  9.38925072E+00 -9.49578368E-01  7.21380023E+00
  12   12   12     O    8   --   9.98972877E+01  9.18565224E+00 -3.44494383E+00  7.21747017E+00
  13   13   13     O    8   --   1.19269687E+02  9.11176759E+00 -3.49518752E+00  7.12649906E+00
  14   14   14     O    8   --   1.23231864E+02  9.11223019E+00 -4.41592837E-01  7.13038794E+00
  15   15   15     O    8   --   8.68688672E+01  9.25997114E+00 -2.96046897E+00  7.28589143E+00
  16   16   16     O    8   --   9.41254595E+01  9.26078571E+00 -7.83103662E-01  7.28136254E+00
  17   17   17     O    8   --   9.39488814E+01  9.21731484E+00  1.80575122E+01  7.23096060E+00
  18   18   18     O    8   --   9.79158562E+01  9.22343844E+00 -7.96594523E-01  7.22559125E+00
  19   19   19     O    8   --   9.62874926E+01  9.22308321E+00  6.68130359E-01  7.22735676E+00
  20   20   20     O    8   --   9.60621683E+01  9.22642213E+00 -1.14701195E-02  7.22093544E+00
  21   21   21     O    8   --   9.74327572E+01  9.18238324E+00 -2.24818735E+01  7.20311335E+00
  22   22   22     O    8   --   9.84526512E+01  9.17970452E+00 -1.45837650E+00  7.20339891E+00
  23   23   23     O    8   --   9.64168000E+01  9.22259924E+00 -5.19884192E+00  7.19480130E+00
  24   24   24     O    8   --   9.73720003E+01  9.26150017E+00 -5.87665084E+01  7.20528783E+00
  25   25   25     O    8   --   1.19408715E+02  9.13512673E+00 -1.97144711E+00  7.15423437E+00
  26   26   26     O    8   --   1.09094106E+02  9.11534723E+00  1.54523751E+01  7.14595711E+00
  27   27   27     O    8   --   9.98240463E+01  9.26793017E+00  7.50572334E-01  7.28818512E+00
  28   28   28     O    8   --   8.69084826E+01  9.29177845E+00 -4.28104147E+00  7.29053366E+00
  29   29   29     O    8   --   1.00155016E+02  9.19809062E+00 -5.72659095E-01  7.22550236E+00
  30   30   30     O    8   --   9.79615794E+01  9.19432284E+00  1.71422311E+00  7.21534837E+00
  31   31   31     O    8   --   9.57009019E+01  9.20358852E+00  1.57784750E+00  7.22688807E+00
  32   32   32     O    8   --   1.00509577E+02  9.19966382E+00  2.27777467E+00  7.21639665E+00
  33   33   33     O    8   --   9.51262945E+01  9.20111600E+00 -2.54146791E+00  7.19214322E+00
  34   34   34     O    8   --   9.70252682E+01  9.20761108E+00 -3.39969270E+01  7.21172285E+00
  35   35   35     O    8   --   9.65973896E+01  9.23032746E+00 -5.14976336E+01  7.20945517E+00
  36   36   36     O    8   --   9.69337103E+01  9.18772517E+00  1.52461753E+00  7.21443021E+00
  37   37   37     K    19  --   1.46389058E+02  1.77034509E+01 -4.07679633E-01  8.13024715E+00
  38   38   38     K    19  --   1.46777832E+02  1.75895366E+01 -3.83549264E+00  8.13125240E+00
  39   39   39     K    19  --   1.32539442E+02  1.84751221E+01  2.53215924E+00  8.13854085E+00
  40   40   40     K    19  --   1.31122308E+02  1.77102167E+01  2.77878584E+00  8.14174017E+00
  41   41   41     Rb   37  --   1.62280511E+02  3.46200227E+01 -2.27046565E+01  8.14275147E+00
  42   42   42     Rb   37  --   1.93187845E+02  3.47423455E+01  6.21544622E+01  8.12068857E+00
  43   43   43     Rb   37  --   1.88397915E+02  3.45566038E+01  1.26830656E+01  8.12219540E+00
  44   44   44     Rb   37  --   1.65026378E+02  4.02868965E+01  9.15179721E+00  8.13860666E+00
  45   45   45     Nb   41  --   6.19069300E+01  3.73461566E+01 -6.86283765E-01  1.01716482E+01
  46   46   46     Nb   41  --   6.18225292E+01  3.79326398E+01 -2.55938767E-01  1.01620772E+01
  47   47   47     Nb   41  --   6.49574242E+01  3.66095934E+01  1.34737932E+00  1.02059688E+01
  48   48   48     Nb   41  --   6.48215946E+01  3.80343859E+01 -1.35879545E+00  1.02088225E+01
  49   49   49     Nb   41  --   6.14749628E+01  3.71038304E+01 -1.47659506E+01  1.01583386E+01
  50   50   50     Nb   41  --   6.17463021E+01  3.71292805E+01  2.32285400E-01  1.01631368E+01
  51   51   51     Nb   41  --   6.49141191E+01  3.78786555E+01  2.31053965E+00  1.02102550E+01
  52   52   52     Nb   41  --   6.46517309E+01  3.74823157E+01  2.02664766E+00  1.02098890E+01
  53   53   53     Nb   41  --   6.14958570E+01  3.69351877E+01  9.73546521E-01  1.01551986E+01
  54   54   54     Nb   41  --   6.17124354E+01  3.66741578E+01 -3.21115279E-01  1.01663764E+01
  55   55   55     Nb   41  --   6.35253687E+01  3.67669985E+01  1.12634553E-01  1.01912644E+01
  56   56   56     Nb   41  --   6.39988263E+01  4.03919338E+01  4.93813560E+00  1.01900337E+01
  57   57   57     Tl   81  --   1.94607751E+02  7.65040867E+01  1.78944518E+00  1.42200367E+01
  58   58   58     Tl   81  --   2.16012356E+02  7.76822617E+01  2.18666591E+01  1.42270361E+01
  59   59   59     Tl   81  --   2.18582765E+02  7.84901874E+01  2.04534097E+00  1.42383571E+01
  60   60   60     Tl   81  --   1.90894045E+02  2.36279451E+02  7.01517375E+01  1.42300835E+01
------------------------------------------------------------------------------------------------
  Sum                            6.50536649E+03  1.46677261E+03  1.12407861E-11  5.04000001E+02
```

critic2 took 8.4 s, reading the grids included, with 16 threads (AMD EPYC).

The basins hold 504.000 of the cell's 504 valence electrons, and fill 964.00 of its 964.00 Å³. An atom's charge is the valence count that the calculation gives it, less the electrons N in its basin. Its radius is that of a sphere of the basin's volume.

| Site | Atoms | Fractional position | Valence | N | Charge (e) | Volume (Å³) | Radius (Å) |
| --- | --- | --- | --- | --- | --- | --- | --- |
| K1 | 1 | 0.229 0.490 0.981 | 9 | 8.130 | +0.870 | 21.69 | 1.73 |
| K2 | 1 | 0.420 0.821 0.330 | 9 | 8.131 | +0.869 | 21.75 | 1.73 |
| K3 | 1 | 0.075 0.486 0.254 | 9 | 8.139 | +0.861 | 19.64 | 1.67 |
| K4 | 1 | 0.253 0.184 0.410 | 9 | 8.142 | +0.858 | 19.43 | 1.67 |
| Rb1 | 1 | 0.590 0.837 0.080 | 9 | 8.143 | +0.857 | 24.05 | 1.79 |
| Rb2 | 1 | 0.582 0.150 0.646 | 9 | 8.121 | +0.879 | 28.63 | 1.90 |
| Rb3 | 1 | 0.752 0.519 0.019 | 9 | 8.122 | +0.878 | 27.92 | 1.88 |
| Rb4 | 1 | 0.411 0.160 0.917 | 9 | 8.139 | +0.861 | 24.45 | 1.80 |
| Nb1 | 1 | 0.395 0.796 0.795 | 13 | 10.172 | +2.828 | 9.17 | 1.30 |
| Nb2 | 1 | 0.597 0.196 0.213 | 13 | 10.162 | +2.838 | 9.16 | 1.30 |
| Nb3 | 1 | 0.191 0.859 0.074 | 13 | 10.206 | +2.794 | 9.63 | 1.32 |
| Nb4 | 1 | 0.471 0.464 0.259 | 13 | 10.209 | +2.791 | 9.61 | 1.32 |
| Nb5 | 1 | 0.736 0.467 0.458 | 13 | 10.158 | +2.842 | 9.11 | 1.30 |
| Nb6 | 1 | 0.933 0.868 0.873 | 13 | 10.163 | +2.837 | 9.15 | 1.30 |
| Nb7 | 1 | 0.525 0.533 0.733 | 13 | 10.210 | +2.790 | 9.62 | 1.32 |
| Nb8 | 1 | 0.803 0.131 0.937 | 13 | 10.210 | +2.790 | 9.58 | 1.32 |
| Nb9 | 1 | 0.065 0.125 0.127 | 13 | 10.155 | +2.845 | 9.11 | 1.30 |
| Nb10 | 1 | 0.273 0.546 0.533 | 13 | 10.166 | +2.834 | 9.14 | 1.30 |
| Nb11 | 1 | 0.868 0.206 0.403 | 13 | 10.191 | +2.809 | 9.41 | 1.31 |
| Nb12 | 1 | 0.140 0.806 0.593 | 13 | 10.190 | +2.810 | 9.48 | 1.31 |
| Tl1 | 1 | 0.941 0.508 0.746 | 15 | 14.220 | +0.780 | 28.84 | 1.90 |
| Tl2 | 1 | 0.917 0.844 0.339 | 15 | 14.227 | +0.773 | 32.01 | 1.97 |
| Tl3 | 1 | 0.091 0.171 0.682 | 15 | 14.238 | +0.762 | 32.39 | 1.98 |
| Tl4 | 1 | 0.730 0.819 0.589 | 15 | 14.230 | +0.770 | 28.29 | 1.89 |
| O1 | 1 | 0.459 0.590 0.171 | 6 | 7.152 | -1.152 | 18.59 | 1.64 |
| O2 | 1 | 0.189 0.710 0.141 | 6 | 7.154 | -1.154 | 19.00 | 1.66 |
| O3 | 1 | 0.862 0.965 0.020 | 6 | 7.286 | -1.286 | 13.21 | 1.47 |
| O4 | 1 | 0.805 0.360 0.312 | 6 | 7.288 | -1.288 | 13.87 | 1.49 |
| O5 | 1 | 0.428 0.626 0.848 | 6 | 7.234 | -1.234 | 15.35 | 1.54 |
| O6 | 1 | 0.006 0.258 0.042 | 6 | 7.237 | -1.237 | 15.97 | 1.56 |
| O7 | 1 | 0.234 0.714 0.476 | 6 | 7.233 | -1.233 | 15.87 | 1.56 |
| O8 | 1 | 0.661 0.075 0.315 | 6 | 7.238 | -1.238 | 16.42 | 1.58 |
| O9 | 1 | 0.405 0.022 0.154 | 6 | 7.220 | -1.220 | 15.30 | 1.54 |
| O10 | 1 | 0.378 0.532 0.399 | 6 | 7.226 | -1.226 | 14.78 | 1.52 |
| O11 | 1 | 0.257 0.292 0.200 | 6 | 7.214 | -1.214 | 15.03 | 1.53 |
| O12 | 1 | 0.295 0.820 0.931 | 6 | 7.218 | -1.218 | 14.80 | 1.52 |
| O13 | 1 | 0.783 0.270 0.869 | 6 | 7.127 | -1.127 | 17.67 | 1.62 |
| O14 | 1 | 0.531 0.387 0.799 | 6 | 7.130 | -1.130 | 18.26 | 1.63 |
| O15 | 1 | 0.191 0.634 0.676 | 6 | 7.286 | -1.286 | 12.87 | 1.45 |
| O16 | 1 | 0.139 0.031 0.985 | 6 | 7.281 | -1.281 | 13.95 | 1.49 |
| O17 | 1 | 0.795 0.324 0.527 | 6 | 7.231 | -1.231 | 13.92 | 1.49 |
| O18 | 1 | 0.335 0.924 0.708 | 6 | 7.226 | -1.226 | 14.51 | 1.51 |
| O19 | 1 | 0.549 0.343 0.146 | 6 | 7.227 | -1.227 | 14.27 | 1.50 |
| O20 | 1 | 0.992 0.743 0.964 | 6 | 7.221 | -1.221 | 14.23 | 1.50 |
| O21 | 1 | 0.734 0.705 0.815 | 6 | 7.203 | -1.203 | 14.44 | 1.51 |
| O22 | 1 | 0.695 0.157 0.079 | 6 | 7.203 | -1.203 | 14.59 | 1.52 |
| O23 | 1 | 0.589 0.956 0.861 | 6 | 7.195 | -1.195 | 14.29 | 1.51 |
| O24 | 1 | 0.645 0.512 0.594 | 6 | 7.205 | -1.205 | 14.43 | 1.51 |
| O25 | 1 | 0.137 0.960 0.530 | 6 | 7.154 | -1.154 | 17.69 | 1.62 |
| O26 | 1 | 0.904 0.087 0.492 | 6 | 7.146 | -1.146 | 16.17 | 1.57 |
| O27 | 1 | 0.530 0.301 0.359 | 6 | 7.288 | -1.288 | 14.79 | 1.52 |
| O28 | 1 | 0.475 0.708 0.649 | 6 | 7.290 | -1.290 | 12.88 | 1.45 |
| O29 | 1 | 0.109 0.969 0.192 | 6 | 7.226 | -1.226 | 14.84 | 1.52 |
| O30 | 1 | 0.675 0.586 0.358 | 6 | 7.215 | -1.215 | 14.52 | 1.51 |
| O31 | 1 | 0.886 0.027 0.813 | 6 | 7.227 | -1.227 | 14.18 | 1.50 |
| O32 | 1 | 0.334 0.413 0.612 | 6 | 7.216 | -1.216 | 14.89 | 1.53 |
| O33 | 1 | 0.082 0.386 0.460 | 6 | 7.192 | -1.192 | 14.10 | 1.50 |
| O34 | 1 | 0.027 0.834 0.736 | 6 | 7.212 | -1.212 | 14.38 | 1.51 |
| O35 | 1 | 0.933 0.640 0.512 | 6 | 7.210 | -1.210 | 14.31 | 1.51 |
| O36 | 1 | 0.961 0.150 0.262 | 6 | 7.214 | -1.214 | 14.36 | 1.51 |

For an error bar the charges were found again in r²SCAN with lighter settings: 500 eV, a 1×1×1 mesh, a grid of 120×120×144 points and no rVV10.

```
* Integrated atomic properties
# Integrable properties 1 to 4
# Id   cp   ncp   Name  Z   mult     Volume            Pop             Lap          electrons
  1    1    1      O    8   --   1.25220441E+02  9.19876140E+00  1.82718825E-01  7.14970054E+00
  2    2    2      O    8   --   1.27929964E+02  9.09572065E+00 -1.27002267E-01  7.15044760E+00
  3    3    3      O    8   --   8.90649445E+01  9.26620578E+00  2.99546927E-01  7.28596769E+00
  4    4    4      O    8   --   9.35927202E+01  9.27176124E+00  7.41936211E-01  7.28819266E+00
  5    5    5      O    8   --   1.03457398E+02  9.32113478E+00 -1.55377938E+00  7.23258895E+00
  6    6    6      O    8   --   1.07585749E+02  9.32655499E+00  3.28987076E-01  7.23638288E+00
  7    7    7      O    8   --   1.06888506E+02  9.17566255E+00  6.81283397E-02  7.23115143E+00
  8    8    8      O    8   --   1.10322696E+02  9.22241090E+00  6.61511388E-01  7.23718561E+00
  9    9    9      O    8   --   1.03228549E+02  9.19256906E+00  2.20714239E+00  7.21979888E+00
  10   10   10     O    8   --   9.96938093E+01  9.16017087E+00 -3.29996089E-01  7.22448366E+00
  11   11   11     O    8   --   1.01446226E+02  9.33809653E+00 -3.22512573E+00  7.21219448E+00
  12   12   12     O    8   --   9.97974975E+01  9.20324550E+00  1.18207902E+00  7.21635699E+00
  13   13   13     O    8   --   1.19178196E+02  9.10610021E+00 -1.72063408E+00  7.12342636E+00
  14   14   14     O    8   --   1.23037061E+02  9.10180894E+00  9.79334691E+00  7.12794886E+00
  15   15   15     O    8   --   8.69135893E+01  9.29942923E+00  1.51132989E+00  7.28743864E+00
  16   16   16     O    8   --   9.40302289E+01  9.31468280E+00 -1.40574797E-01  7.28183332E+00
  17   17   17     O    8   --   9.38160814E+01  9.22614474E+00  2.95012236E+00  7.22946821E+00
  18   18   18     O    8   --   9.77651061E+01  9.37462290E+00  5.37616219E-04  7.22476482E+00
  19   19   19     O    8   --   9.61437166E+01  9.31130069E+00  7.72130492E-01  7.22552918E+00
  20   20   20     O    8   --   9.59063259E+01  9.28516356E+00  2.12432199E+00  7.21993831E+00
  21   21   21     O    8   --   9.74232214E+01  9.16050206E+00  1.01721898E+00  7.20096055E+00
  22   22   22     O    8   --   9.82497494E+01  9.13146714E+00  2.29307201E+00  7.20131682E+00
  23   23   23     O    8   --   9.64235685E+01  9.26409800E+00 -1.46139928E+00  7.19424021E+00
  24   24   24     O    8   --   9.72102959E+01  9.13163678E+00 -9.93333091E+00  7.20235865E+00
  25   25   25     O    8   --   1.19248727E+02  9.11659346E+00  3.47467698E+00  7.15053402E+00
  26   26   26     O    8   --   1.09006996E+02  9.09777465E+00 -9.08493837E+00  7.14282266E+00
  27   27   27     O    8   --   9.96727254E+01  9.26380897E+00  2.69997436E-01  7.28890310E+00
  28   28   28     O    8   --   8.69069958E+01  9.29131508E+00  2.68737566E+00  7.29371553E+00
  29   29   29     O    8   --   9.99576073E+01  9.23065562E+00  4.46523791E+00  7.22428309E+00
  30   30   30     O    8   --   9.78360577E+01  9.17415947E+00 -1.89216572E+00  7.21356220E+00
  31   31   31     O    8   --   9.55225367E+01  9.27117696E+00  8.12795025E+00  7.22530152E+00
  32   32   32     O    8   --   1.00379376E+02  9.19115019E+00  9.06300323E-01  7.21504604E+00
  33   33   33     O    8   --   9.51703591E+01  9.15226584E+00  1.28155986E+00  7.19172017E+00
  34   34   34     O    8   --   9.69166354E+01  9.34195825E+00  6.97427400E+00  7.21027020E+00
  35   35   35     O    8   --   9.65954654E+01  9.23406785E+00  3.32539009E+00  7.20846640E+00
  36   36   36     O    8   --   9.67961544E+01  9.20951401E+00  6.96308630E+00  7.21246824E+00
  37   37   37     K    19  --   1.46702603E+02  1.74358981E+01 -9.14036081E-01  8.13051776E+00
  38   38   38     K    19  --   1.47203724E+02  1.72284454E+01  1.01446126E+00  8.13077935E+00
  39   39   39     K    19  --   1.32624023E+02  1.74005600E+01 -1.97321151E-01  8.13813484E+00
  40   40   40     K    19  --   1.31076418E+02  1.83429657E+01 -4.61561409E+00  8.14079205E+00
  41   41   41     Rb   37  --   1.62271559E+02  3.44988753E+01 -9.36625288E-01  8.14235015E+00
  42   42   42     Rb   37  --   1.93538935E+02  5.70505568E+01  5.05394538E+00  8.11997944E+00
  43   43   43     Rb   37  --   1.88640211E+02  3.50433225E+01  1.10228215E+00  8.12297333E+00
  44   44   44     Rb   37  --   1.65151635E+02  3.62435872E+01  1.94556539E+00  8.13819733E+00
  45   45   45     Nb   41  --   6.20176553E+01  3.63893627E+01  1.61961168E+00  1.01738987E+01
  46   46   46     Nb   41  --   6.19585329E+01  3.64868487E+01  8.89693998E-01  1.01653619E+01
  47   47   47     Nb   41  --   6.52213416E+01  3.77004162E+01 -9.92854819E-01  1.02111388E+01
  48   48   48     Nb   41  --   6.51235193E+01  3.64992461E+01  2.05222821E-01  1.02161362E+01
  49   49   49     Nb   41  --   6.16200642E+01  3.85087281E+01 -2.29999474E+00  1.01622002E+01
  50   50   50     Nb   41  --   6.18954571E+01  3.93664099E+01 -7.71793805E+00  1.01675149E+01
  51   51   51     Nb   41  --   6.51677160E+01  3.67015078E+01 -2.64731016E+00  1.02164635E+01
  52   52   52     Nb   41  --   6.48921595E+01  3.66823639E+01 -1.02170680E+00  1.02151962E+01
  53   53   53     Nb   41  --   6.16310231E+01  3.90391448E+01 -5.12677623E+00  1.01591963E+01
  54   54   54     Nb   41  --   6.18380179E+01  3.67934394E+01 -1.34088747E+00  1.01694270E+01
  55   55   55     Nb   41  --   6.37890809E+01  3.78611851E+01  1.08744670E+00  1.01972473E+01
  56   56   56     Nb   41  --   6.42626709E+01  3.65197495E+01  2.94659446E-01  1.01957622E+01
  57   57   57     Tl   81  --   1.94578923E+02  8.04861092E+01 -4.31494064E+00  1.42176415E+01
  58   58   58     Tl   81  --   2.16246467E+02  8.18191853E+01 -1.12099095E+01  1.42249879E+01
  59   59   59     Tl   81  --   2.18741040E+02  7.38809244E+01 -2.52082885E+00  1.42358738E+01
  60   60   60     Tl   81  --   1.90838432E+02  7.37027081E+01 -2.49717758E+00  1.42274610E+01
------------------------------------------------------------------------------------------------
  Sum                            6.50536649E+03  1.32373523E+03 -7.51221307E-12  5.04000000E+02
```

critic2 took 5.1 s, reading the grids included, with 16 threads (Intel(R) Xeon(R) Processor).

Then they were found with those settings in the hybrid HSE06.

```
       N       E                     dE             d eps       ncg     rms          rms(c)
DAV:   1    -0.593347206163E+03   -0.59335E+03   -0.14781E+01   840   0.120E+01    0.452E+01
DAV:   2    -0.593471183828E+03   -0.12398E+00   -0.71236E-01  1020   0.307E+00    0.332E+01
DAV:   3    -0.593445700658E+03    0.25483E-01   -0.79294E-02  1080   0.101E+00    0.235E+01
DAV:   4    -0.593443112155E+03    0.25885E-02   -0.34491E-02  1080   0.588E-01    0.163E+01
DAV:   5    -0.593444475465E+03   -0.13633E-02   -0.87203E-03   840   0.339E-01    0.115E+01
DAV:   6    -0.593445936156E+03   -0.14607E-02   -0.35379E-03   600   0.249E-01    0.815E+00
DAV:   7    -0.593447396745E+03   -0.14606E-02   -0.36507E-03   660   0.155E-01    0.569E+00
DAV:   8    -0.593448461859E+03   -0.10651E-02   -0.73025E-04   480   0.117E-01    0.418E+00
DAV:   9    -0.593449099811E+03   -0.63795E-03   -0.64161E-04   480   0.121E-01    0.305E+00
DAV:  10    -0.593449608996E+03   -0.50919E-03   -0.15977E-03   600   0.116E-01    0.191E+00
DAV:  11    -0.593449952736E+03   -0.34374E-03   -0.34345E-04   480   0.778E-02    0.135E+00
DAV:  12    -0.593450170485E+03   -0.21775E-03   -0.23476E-04   480   0.725E-02    0.983E-01
DAV:  13    -0.593450307320E+03   -0.13683E-03   -0.19548E-04   300   0.651E-02    0.712E-01
DAV:  14    -0.593450395780E+03   -0.88460E-04   -0.15743E-04   300   0.627E-02
   1 F= -.59345040E+03 E0= -.59345040E+03  d E =-.203376-118
```

```
* Integrated atomic properties
# Integrable properties 1 to 4
# Id   cp   ncp   Name  Z   mult     Volume            Pop             Lap          electrons
  1    1    1      O    8   --   1.25391429E+02  9.21657402E+00  1.07195375E-01  7.16676597E+00
  2    2    2      O    8   --   1.28100960E+02  9.11392200E+00  2.66440073E-01  7.16791817E+00
  3    3    3      O    8   --   8.91283471E+01  9.28881337E+00  2.10341551E-01  7.30823500E+00
  4    4    4      O    8   --   9.36120628E+01  9.29411457E+00  5.45821589E-01  7.31025310E+00
  5    5    5      O    8   --   1.03559569E+02  9.34459026E+00 -1.78270114E+00  7.25623279E+00
  6    6    6      O    8   --   1.07645450E+02  9.34942204E+00  5.32326063E-01  7.25890917E+00
  7    7    7      O    8   --   1.06953237E+02  9.19868220E+00 -1.65780374E-01  7.25438282E+00
  8    8    8      O    8   --   1.10374691E+02  9.24510569E+00  7.21050642E-01  7.25986539E+00
  9    9    9      O    8   --   1.03408552E+02  9.21564734E+00  2.22496196E+00  7.24238098E+00
  10   10   10     O    8   --   9.99245989E+01  9.18352706E+00 -2.56256217E-01  7.24796292E+00
  11   11   11     O    8   --   1.01634689E+02  9.36095548E+00 -3.17208564E+00  7.23466009E+00
  12   12   12     O    8   --   1.00069106E+02  9.22692899E+00  1.26373123E+00  7.24015638E+00
  13   13   13     O    8   --   1.19536147E+02  9.12695424E+00 -1.59848477E+00  7.14437795E+00
  14   14   14     O    8   --   1.23339587E+02  9.11989912E+00  9.98916461E+00  7.14680358E+00
  15   15   15     O    8   --   8.71036779E+01  9.32341417E+00  1.28034660E+00  7.31150493E+00
  16   16   16     O    8   --   9.40907728E+01  9.33735105E+00 -1.02920712E-01  7.30419226E+00
  17   17   17     O    8   --   9.40673919E+01  9.25142518E+00  2.77853888E+00  7.25494519E+00
  18   18   18     O    8   --   9.78910301E+01  9.39795204E+00  1.45177113E-01  7.24848024E+00
  19   19   19     O    8   --   9.62423392E+01  9.33506291E+00  6.02005935E-01  7.24860262E+00
  20   20   20     O    8   --   9.61483191E+01  9.31104990E+00  2.12327518E+00  7.24578553E+00
  21   21   21     O    8   --   9.77517531E+01  9.18546774E+00  1.70769068E+00  7.22635933E+00
  22   22   22     O    8   --   9.84650299E+01  9.15524818E+00  2.27985972E+00  7.22473230E+00
  23   23   23     O    8   --   9.66617324E+01  9.28652509E+00 -1.31166198E+00  7.21705353E+00
  24   24   24     O    8   --   9.75739615E+01  9.15717960E+00 -9.35814745E+00  7.22840533E+00
  25   25   25     O    8   --   1.19728458E+02  9.14025026E+00  3.59931174E+00  7.17484569E+00
  26   26   26     O    8   --   1.09589157E+02  9.12426002E+00 -1.00158611E+01  7.16955317E+00
  27   27   27     O    8   --   9.96491502E+01  9.28557433E+00  2.21567511E-01  7.31049579E+00
  28   28   28     O    8   --   8.70886527E+01  9.31464626E+00  2.36844680E+00  7.31714844E+00
  29   29   29     O    8   --   1.00205538E+02  9.25631878E+00  3.99475216E+00  7.24954983E+00
  30   30   30     O    8   --   9.81800992E+01  9.20235567E+00 -1.70335741E+00  7.24153839E+00
  31   31   31     O    8   --   9.59192194E+01  9.29939373E+00  7.91811664E+00  7.25360750E+00
  32   32   32     O    8   --   1.00657858E+02  9.21692204E+00  1.07348705E+00  7.24118575E+00
  33   33   33     O    8   --   9.54141945E+01  9.17485431E+00  1.38563847E+00  7.21474198E+00
  34   34   34     O    8   --   9.73627076E+01  9.36857519E+00  6.97587834E+00  7.23741923E+00
  35   35   35     O    8   --   9.69989131E+01  9.26053588E+00  2.80728218E+00  7.23546355E+00
  36   36   36     O    8   --   9.70910002E+01  9.23430643E+00  6.20201982E+00  7.23719730E+00
  37   37   37     K    19  --   1.47097764E+02  1.74338834E+01 -1.02962341E+00  8.12769375E+00
  38   38   38     K    19  --   1.47627839E+02  1.72259543E+01  1.02953631E+00  8.12768149E+00
  39   39   39     K    19  --   1.32763033E+02  1.73975765E+01 -2.54719738E-01  8.13417053E+00
  40   40   40     K    19  --   1.31263722E+02  1.83400944E+01 -4.61176897E+00  8.13782444E+00
  41   41   41     Rb   37  --   1.62263596E+02  3.44966670E+01 -9.20866054E-01  8.13852496E+00
  42   42   42     Rb   37  --   1.94042316E+02  5.70489943E+01  8.99442275E+00  8.11918534E+00
  43   43   43     Rb   37  --   1.89006596E+02  3.50416852E+01  1.00427161E+00  8.11939760E+00
  44   44   44     Rb   37  --   1.65215149E+02  3.62413718E+01  1.79370715E+00  8.13502571E+00
  45   45   45     Nb   41  --   6.14651438E+01  3.63268761E+01  1.77017697E+00  1.01115549E+01
  46   46   46     Nb   41  --   6.13901999E+01  3.64241308E+01  1.08600002E+00  1.01020984E+01
  47   47   47     Nb   41  --   6.46310908E+01  3.76422122E+01 -1.35696834E+00  1.01519471E+01
  48   48   48     Nb   41  --   6.45383539E+01  3.64408966E+01  8.43699475E-02  1.01570396E+01
  49   49   49     Nb   41  --   6.10683506E+01  3.84465234E+01 -2.34895681E+00  1.00996212E+01
  50   50   50     Nb   41  --   6.13432999E+01  3.93041390E+01 -7.53433421E+00  1.01050005E+01
  51   51   51     Nb   41  --   6.45826024E+01  3.66431571E+01 -2.64954066E+00  1.01580667E+01
  52   52   52     Nb   41  --   6.43229182E+01  3.66243906E+01 -1.02849397E+00  1.01570259E+01
  53   53   53     Nb   41  --   6.10707206E+01  3.89768224E+01 -4.78218500E+00  1.00961063E+01
  54   54   54     Nb   41  --   6.12878275E+01  3.67313761E+01 -1.11657789E+00  1.01073646E+01
  55   55   55     Nb   41  --   6.32409420E+01  3.78029325E+01  1.39503418E+00  1.01388084E+01
  56   56   56     Nb   41  --   6.36921193E+01  3.64605095E+01  3.07158828E-01  1.01367642E+01
  57   57   57     Tl   81  --   1.93675435E+02  8.04589074E+01 -5.22528230E+00  1.41925455E+01
  58   58   58     Tl   81  --   2.15341905E+02  8.17934963E+01 -9.67091669E+00  1.42000738E+01
  59   59   59     Tl   81  --   2.17941626E+02  7.38547988E+01 -3.15611526E+00  1.42123033E+01
  60   60   60     Tl   81  --   1.89934556E+02  7.36755476E+01 -5.63549952E+00  1.42024638E+01
------------------------------------------------------------------------------------------------
  Sum                            6.50536649E+03  1.32373675E+03 -3.16635607E-12  5.04000000E+02
```

The error bar is the root of the sum of the squares of the two changes in each element's mean. It covers the settings and the choice between these two functionals, and not the choice of how to divide space.

| Element | First run (e) | Lighter settings (e) | HSE06 (e) | ± |
| --- | --- | --- | --- | --- |
| Rb | +0.869 | +0.869 | +0.872 | 0.003 |
| K | +0.865 | +0.865 | +0.868 | 0.003 |
| Nb | +2.817 | +2.813 | +2.873 | 0.061 |
| Tl | +0.771 | +0.774 | +0.798 | 0.025 |
| O | -1.217 | -1.216 | -1.240 | 0.024 |

Hirshfeld's rule divides space otherwise. It shares the density at each point among the atoms in proportion to their free, neutral densities, and usually gives smaller charges. Here it was applied to the smooth valence density of the first run.

```
* Integrated atomic properties
# Integrable properties 1 to 4
# Id   cp   ncp   Name  Z   mult     Volume            Pop             Lap          electrons
  1    1    1      O    8   --   7.20814474E+01  8.53839794E+00 -2.06367940E+00  6.41013178E+00
  2    2    2      O    8   --   7.31307006E+01  8.40011568E+00 -2.03453870E+00  6.41281815E+00
  3    3    3      O    8   --   5.62412402E+01  8.41655582E+00 -2.46662224E+00  6.41768530E+00
  4    4    4      O    8   --   5.76391777E+01  8.46531585E+00 -2.46424989E+00  6.41488334E+00
  5    5    5      O    8   --   6.27041579E+01  8.38186956E+00 -2.30838744E+00  6.41474640E+00
  6    6    6      O    8   --   6.39458780E+01  8.39927460E+00 -2.32488607E+00  6.41081111E+00
  7    7    7      O    8   --   6.34734464E+01  8.43156475E+00 -2.29344923E+00  6.41622127E+00
  8    8    8      O    8   --   6.49351355E+01  8.41041774E+00 -2.31302591E+00  6.41447549E+00
  9    9    9      O    8   --   6.15351549E+01  8.36866086E+00 -2.39557376E+00  6.38175297E+00
  10   10   10     O    8   --   6.06100860E+01  8.36522192E+00 -2.38242211E+00  6.38474496E+00
  11   11   11     O    8   --   6.08737009E+01  8.55408466E+00 -2.40865740E+00  6.37769161E+00
  12   12   12     O    8   --   6.08516150E+01  8.35089584E+00 -2.37466119E+00  6.38173726E+00
  13   13   13     O    8   --   7.15790475E+01  8.38935235E+00 -2.01491053E+00  6.40194743E+00
  14   14   14     O    8   --   7.26675569E+01  8.39321755E+00 -2.00274955E+00  6.40939880E+00
  15   15   15     O    8   --   5.44195200E+01  8.37345397E+00 -2.51184008E+00  6.39809120E+00
  16   16   16     O    8   --   5.79864838E+01  8.39523294E+00 -2.44858690E+00  6.41541931E+00
  17   17   17     O    8   --   5.95147534E+01  8.39817594E+00 -2.32884071E+00  6.41035226E+00
  18   18   18     O    8   --   6.15711018E+01  8.41638492E+00 -2.31039336E+00  6.41754398E+00
  19   19   19     O    8   --   6.03575840E+01  8.40787866E+00 -2.33156133E+00  6.41104947E+00
  20   20   20     O    8   --   6.02879522E+01  8.41334315E+00 -2.32624998E+00  6.40659595E+00
  21   21   21     O    8   --   6.02425919E+01  8.36035073E+00 -2.35463667E+00  6.37987471E+00
  22   22   22     O    8   --   6.00797444E+01  8.35264073E+00 -2.37166710E+00  6.37527926E+00
  23   23   23     O    8   --   6.02907694E+01  8.40603844E+00 -2.35509784E+00  6.37710531E+00
  24   24   24     O    8   --   5.95297959E+01  8.43509764E+00 -2.35719749E+00  6.37746805E+00
  25   25   25     O    8   --   6.80715085E+01  8.37701443E+00 -2.10428846E+00  6.39344074E+00
  26   26   26     O    8   --   6.55763258E+01  8.35626244E+00 -2.11954396E+00  6.38354581E+00
  27   27   27     O    8   --   5.93744308E+01  8.39651763E+00 -2.44371342E+00  6.41666800E+00
  28   28   28     O    8   --   5.41698407E+01  8.40248830E+00 -2.52530970E+00  6.39982531E+00
  29   29   29     O    8   --   6.05517627E+01  8.37133116E+00 -2.33793223E+00  6.39747991E+00
  30   30   30     O    8   --   6.02584053E+01  8.37413994E+00 -2.33906652E+00  6.39369315E+00
  31   31   31     O    8   --   5.92487127E+01  8.37454507E+00 -2.34921240E+00  6.39625490E+00
  32   32   32     O    8   --   6.17816488E+01  8.38467462E+00 -2.31221566E+00  6.40038710E+00
  33   33   33     O    8   --   5.98278946E+01  8.39129983E+00 -2.33046184E+00  6.38118529E+00
  34   34   34     O    8   --   5.98904673E+01  8.38324131E+00 -2.33772813E+00  6.38606794E+00
  35   35   35     O    8   --   5.98467765E+01  8.41035069E+00 -2.34549333E+00  6.38821503E+00
  36   36   36     O    8   --   5.97858798E+01  8.35470452E+00 -2.37388596E+00  6.38039309E+00
  37   37   37     K    19  --   2.00392680E+02  1.82460058E+01  1.64825198E+00  8.66669181E+00
  38   38   38     K    19  --   2.00286448E+02  1.81269591E+01  1.65032514E+00  8.66339710E+00
  39   39   39     K    19  --   1.78651403E+02  1.90372869E+01  1.76667944E+00  8.69647324E+00
  40   40   40     K    19  --   1.75991881E+02  1.82868391E+01  1.81269797E+00  8.71070209E+00
  41   41   41     Rb   37  --   2.02296569E+02  3.51616572E+01  1.86448737E+00  8.68488991E+00
  42   42   42     Rb   37  --   2.35986014E+02  3.52591303E+01  1.71928523E+00  8.63415822E+00
  43   43   43     Rb   37  --   2.32053844E+02  3.50681493E+01  1.70470012E+00  8.63115993E+00
  44   44   44     Rb   37  --   2.05945656E+02  4.08365885E+01  1.86771365E+00  8.68708575E+00
  45   45   45     Nb   41  --   1.40669779E+02  3.93431502E+01  5.46455419E+00  1.21706927E+01
  46   46   46     Nb   41  --   1.43717939E+02  3.99188803E+01  5.42440794E+00  1.21514417E+01
  47   47   47     Nb   41  --   1.55844314E+02  3.85599868E+01  5.30025680E+00  1.21601100E+01
  48   48   48     Nb   41  --   1.55402169E+02  3.99837463E+01  5.32082826E+00  1.21625617E+01
  49   49   49     Nb   41  --   1.40291017E+02  3.91120324E+01  5.48698932E+00  1.21666794E+01
  50   50   50     Nb   41  --   1.39293336E+02  3.91360653E+01  5.47228725E+00  1.21697979E+01
  51   51   51     Nb   41  --   1.54654240E+02  3.98389348E+01  5.32461858E+00  1.21725022E+01
  52   52   52     Nb   41  --   1.54153482E+02  3.94423000E+01  5.33185882E+00  1.21728890E+01
  53   53   53     Nb   41  --   1.42310575E+02  3.89308403E+01  5.48054284E+00  1.21542240E+01
  54   54   54     Nb   41  --   1.40965443E+02  3.86742776E+01  5.50192964E+00  1.21693832E+01
  55   55   55     Nb   41  --   1.50716805E+02  3.87490452E+01  5.41137245E+00  1.21754739E+01
  56   56   56     Nb   41  --   1.51537248E+02  4.23729639E+01  5.40500168E+00  1.21715309E+01
  57   57   57     Tl   81  --   2.13363961E+02  7.68467676E+01  1.13726638E+00  1.45753547E+01
  58   58   58     Tl   81  --   2.28093873E+02  7.79965185E+01  1.03963675E+00  1.45526406E+01
  59   59   59     Tl   81  --   2.31317624E+02  7.88097891E+01  1.07010522E+00  1.45688415E+01
  60   60   60     Tl   81  --   2.06497893E+02  2.36634588E+02  1.25693944E+00  1.45963378E+01
------------------------------------------------------------------------------------------------
  Sum                            6.50536649E+03  1.46677261E+03 -1.37672940E-09  5.04000001E+02
```

critic2 took 20.8 s, reading the grids included, with 16 threads (AMD EPYC).

| Element | Valence | Mean N | Hirshfeld charge (e) | Bader charge (e) |
| --- | --- | --- | --- | --- |
| Rb | 9 | 8.659 | +0.341 | +0.869 |
| K | 9 | 8.684 | +0.316 | +0.865 |
| Nb | 13 | 12.166 | +0.834 | +2.817 |
| Tl | 15 | 14.573 | +0.427 | +0.771 |
| O | 6 | 6.398 | -0.398 | -1.217 |

The nominal charges are oxidation states that were assumed with the composition, and not calculated, so they need not be this structure's. Against them the mean Bader charges are Rb +0.87 for +1 (87%), K +0.86 for +1 (86%), Nb +2.82 for +5 (56%), Tl +0.77 for +1 (77%) and O -1.22 for -2 (61%).

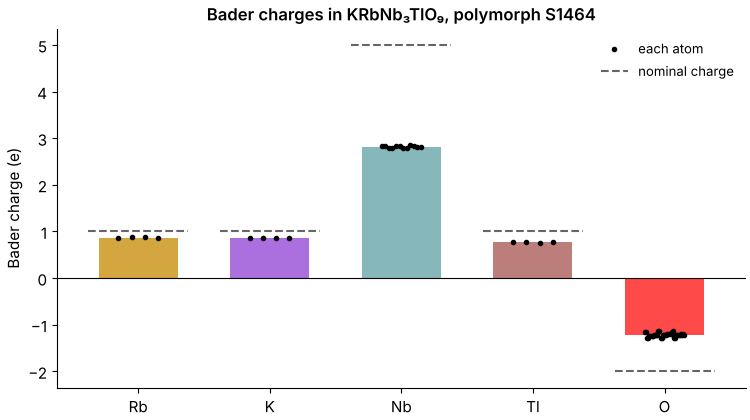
The Bader charge of each atom (dots) and each element's mean (bars), with the assumed nominal charges (dashed).

Neighbours are pairs with no third atom in the sphere that they span, and within 1.2 times either atom's nearest distance, with each distance scaled by the two covalent radii. A contact with under a fifth of the density of the densest one between the same elements is left out, as is one whose line dips twice. Along each pair's straight line the density of all electrons was interpolated, and its least value found. That lies close to the bond critical point of an unbent bond. It is low where closed shells touch, and higher where electrons are shared. Its place divides the distance into two radii.

| Pair | Distance (Å) | In the cell | Least density (e/Å³) | First radius (Å) | Second radius (Å) |
| --- | --- | --- | --- | --- | --- |
| Nb7–O14 | 1.782 | 1 | 1.463 | 0.94 | 0.84 |
| Nb8–O13 | 1.784 | 1 | 1.453 | 0.95 | 0.84 |
| Nb4–O1 | 1.792 | 1 | 1.427 | 0.95 | 0.84 |
| Nb3–O2 | 1.798 | 1 | 1.404 | 0.95 | 0.85 |
| Nb11–O26 | 1.826 | 1 | 1.299 | 0.97 | 0.86 |
| Nb12–O25 | 1.830 | 1 | 1.292 | 0.97 | 0.86 |
| Nb10–O33 | 1.872 | 1 | 1.119 | 0.99 | 0.88 |
| Nb1–O23 | 1.875 | 1 | 1.114 | 0.99 | 0.88 |
| Nb5–O24 | 1.900 | 1 | 1.047 | 1.01 | 0.89 |
| Nb9–O11 | 1.902 | 1 | 1.038 | 1.01 | 0.89 |
| Nb6–O21 | 1.903 | 1 | 1.039 | 1.01 | 0.89 |
| Nb2–O22 | 1.905 | 1 | 1.033 | 1.01 | 0.90 |
| Nb1–O12 | 1.906 | 1 | 1.030 | 1.01 | 0.90 |
| Nb6–O34 | 1.909 | 1 | 1.022 | 1.01 | 0.90 |
| Nb2–O9 | 1.911 | 1 | 1.019 | 1.01 | 0.90 |
| Nb10–O10 | 1.918 | 1 | 1.004 | 1.02 | 0.90 |
| Nb5–O35 | 1.929 | 1 | 0.975 | 1.02 | 0.91 |
| Nb9–O36 | 1.935 | 1 | 0.961 | 1.03 | 0.91 |
| Nb12–O7 | 1.936 | 1 | 0.997 | 1.03 | 0.91 |
| Nb11–O8 | 1.940 | 1 | 0.984 | 1.03 | 0.91 |
| Nb7–O5 | 1.951 | 1 | 0.958 | 1.03 | 0.92 |
| Nb3–O29 | 1.953 | 1 | 0.951 | 1.04 | 0.92 |
| Nb4–O30 | 1.954 | 1 | 0.945 | 1.04 | 0.92 |
| Nb12–O18 | 1.964 | 1 | 0.922 | 1.02 | 0.94 |
| Nb2–O19 | 1.969 | 1 | 0.909 | 1.02 | 0.95 |
| Nb3–O20 | 1.970 | 1 | 0.908 | 1.02 | 0.95 |
| Nb4–O19 | 1.970 | 1 | 0.905 | 1.02 | 0.95 |
| Nb8–O6 | 1.972 | 1 | 0.904 | 1.03 | 0.95 |
| Nb7–O32 | 1.976 | 1 | 0.894 | 1.03 | 0.95 |
| Nb8–O31 | 1.976 | 1 | 0.897 | 1.03 | 0.95 |
| Nb6–O20 | 1.983 | 1 | 0.879 | 1.03 | 0.95 |
| Nb10–O32 | 1.983 | 1 | 0.879 | 1.03 | 0.95 |
| Nb11–O36 | 1.984 | 1 | 0.851 | 1.03 | 0.95 |
| Nb11–O17 | 1.988 | 1 | 0.868 | 1.03 | 0.95 |
| Nb1–O18 | 1.991 | 1 | 0.862 | 1.04 | 0.96 |
| Nb5–O17 | 1.996 | 1 | 0.852 | 1.04 | 0.96 |
| Nb4–O10 | 2.004 | 1 | 0.807 | 1.04 | 0.96 |
| Nb9–O6 | 2.008 | 1 | 0.828 | 1.04 | 0.96 |
| Nb12–O35 | 2.008 | 1 | 0.802 | 1.04 | 0.96 |
| Nb5–O30 | 2.010 | 1 | 0.820 | 1.05 | 0.96 |
| Nb9–O16 | 2.013 | 1 | 0.831 | 1.05 | 0.97 |
| Nb8–O22 | 2.021 | 1 | 0.778 | 1.05 | 0.97 |
| Nb1–O5 | 2.025 | 1 | 0.794 | 1.05 | 0.97 |
| Nb4–O11 | 2.030 | 1 | 0.761 | 1.06 | 0.97 |
| Nb9–O29 | 2.031 | 1 | 0.780 | 1.06 | 0.97 |
| Nb6–O31 | 2.033 | 1 | 0.779 | 1.06 | 0.98 |
| Nb3–O9 | 2.034 | 1 | 0.751 | 1.06 | 0.98 |
| Nb3–O12 | 2.035 | 1 | 0.751 | 1.06 | 0.98 |
| Nb7–O21 | 2.041 | 1 | 0.739 | 1.06 | 0.98 |
| Nb10–O15 | 2.046 | 1 | 0.761 | 1.06 | 0.98 |
| Nb6–O3 | 2.051 | 1 | 0.754 | 1.07 | 0.98 |
| Nb10–O7 | 2.051 | 1 | 0.743 | 1.07 | 0.98 |
| Nb9–O3 | 2.052 | 1 | 0.749 | 1.07 | 0.98 |
| Nb5–O27 | 2.053 | 1 | 0.752 | 1.07 | 0.99 |
| Nb7–O24 | 2.053 | 1 | 0.719 | 1.07 | 0.99 |
| Nb12–O34 | 2.058 | 1 | 0.711 | 1.07 | 0.99 |
| Nb2–O8 | 2.061 | 1 | 0.724 | 1.07 | 0.99 |
| Nb11–O33 | 2.062 | 1 | 0.704 | 1.07 | 0.99 |
| Nb1–O28 | 2.063 | 1 | 0.730 | 1.07 | 0.99 |
| Nb2–O27 | 2.064 | 1 | 0.733 | 1.07 | 0.99 |
| Nb2–O4 | 2.065 | 1 | 0.729 | 1.07 | 0.99 |
| Nb8–O23 | 2.069 | 1 | 0.688 | 1.08 | 0.99 |
| Nb5–O4 | 2.076 | 1 | 0.711 | 1.08 | 1.00 |
| Nb10–O28 | 2.090 | 1 | 0.680 | 1.09 | 1.00 |
| Nb6–O16 | 2.097 | 1 | 0.672 | 1.09 | 1.01 |
| Nb1–O15 | 2.121 | 1 | 0.632 | 1.10 | 1.02 |
| Nb11–O4 | 2.249 | 1 | 0.464 | 1.17 | 1.08 |
| Nb8–O3 | 2.284 | 1 | 0.425 | 1.19 | 1.10 |
| Nb12–O15 | 2.302 | 1 | 0.407 | 1.17 | 1.13 |
| Nb7–O28 | 2.334 | 1 | 0.377 | 1.19 | 1.14 |
| Nb3–O16 | 2.352 | 1 | 0.360 | 1.20 | 1.15 |
| Nb4–O27 | 2.386 | 1 | 0.334 | 1.22 | 1.17 |
| Tl4–O28 | 2.470 | 1 | 0.302 | 1.31 | 1.16 |
| Tl3–O26 | 2.492 | 1 | 0.285 | 1.32 | 1.17 |
| Tl1–O15 | 2.501 | 1 | 0.282 | 1.33 | 1.18 |
| Rb1–O3 | 2.636 | 1 | 0.180 | 1.40 | 1.24 |
| Rb4–O16 | 2.674 | 1 | 0.164 | 1.42 | 1.26 |
| Rb3–O20 | 2.726 | 1 | 0.148 | 1.44 | 1.28 |
| Rb1–O1 | 2.735 | 1 | 0.146 | 1.45 | 1.29 |
| Rb4–O19 | 2.744 | 1 | 0.145 | 1.45 | 1.29 |
| Rb2–O17 | 2.766 | 1 | 0.137 | 1.47 | 1.30 |
| Rb4–O14 | 2.780 | 1 | 0.132 | 1.47 | 1.31 |
| Rb3–O19 | 2.784 | 1 | 0.133 | 1.48 | 1.31 |
| Rb4–O18 | 2.788 | 1 | 0.134 | 1.48 | 1.31 |
| Rb2–O18 | 2.811 | 1 | 0.125 | 1.49 | 1.32 |
| Rb2–O13 | 2.813 | 1 | 0.121 | 1.49 | 1.32 |
| Rb3–O13 | 2.819 | 1 | 0.119 | 1.49 | 1.32 |
| Rb1–O5 | 2.902 | 1 | 0.106 | 1.54 | 1.36 |
| K3–O4 | 2.596 | 1 | 0.152 | 1.32 | 1.27 |
| K4–O27 | 2.608 | 1 | 0.148 | 1.33 | 1.28 |
| K2–O7 | 2.617 | 1 | 0.145 | 1.33 | 1.28 |
| K1–O5 | 2.660 | 1 | 0.132 | 1.36 | 1.30 |
| K4–O32 | 2.698 | 1 | 0.123 | 1.38 | 1.32 |
| K1–O1 | 2.700 | 1 | 0.119 | 1.38 | 1.32 |
| K3–O2 | 2.705 | 1 | 0.120 | 1.38 | 1.33 |
| K1–O2 | 2.706 | 1 | 0.119 | 1.38 | 1.33 |
| K2–O8 | 2.712 | 1 | 0.118 | 1.38 | 1.33 |
| K1–O6 | 2.719 | 1 | 0.116 | 1.39 | 1.33 |
| K3–O33 | 2.761 | 1 | 0.110 | 1.41 | 1.35 |
| K4–O29 | 2.764 | 1 | 0.108 | 1.41 | 1.35 |
| K4–O25 | 2.767 | 1 | 0.105 | 1.41 | 1.36 |
| K3–O6 | 2.787 | 1 | 0.102 | 1.42 | 1.37 |
| K4–O11 | 2.840 | 1 | 0.094 | 1.42 | 1.42 |
| K4–O36 | 3.028 | 1 | 0.066 | 1.51 | 1.51 |
| K4–O33 | 3.041 | 1 | 0.063 | 1.52 | 1.52 |
| Tl2–Tl4 | 3.501 | 1 | 0.080 | 1.72 | 1.79 |
| Tl3–Tl4 | 3.697 | 1 | 0.052 | 1.81 | 1.89 |
| Rb1–Nb1 | 3.518 | 1 | 0.061 | 1.72 | 1.79 |
| K4–Tl2 | 3.512 | 1 | 0.041 | 1.65 | 1.86 |
| K4–Tl3 | 3.601 | 1 | 0.035 | 1.66 | 1.94 |
| K1–Tl1 | 3.803 | 1 | 0.025 | 1.71 | 2.09 |
| K1–Tl3 | 3.869 | 1 | 0.026 | 1.74 | 2.13 |
| K2–Tl4 | 4.054 | 1 | 0.016 | 1.82 | 2.23 |
| Rb2–Tl1 | 3.724 | 1 | 0.039 | 1.79 | 1.94 |
| Rb3–Tl1 | 3.748 | 1 | 0.038 | 1.80 | 1.95 |
| Rb2–Tl4 | 3.987 | 1 | 0.024 | 1.87 | 2.11 |
| Rb4–Tl3 | 3.989 | 1 | 0.025 | 1.87 | 2.11 |
| Rb3–Tl2 | 4.061 | 1 | 0.023 | 1.91 | 2.15 |
| Rb1–Tl2 | 4.125 | 1 | 0.019 | 1.94 | 2.19 |
| Rb2–Rb4 | 3.630 | 1 | 0.031 | 1.81 | 1.81 |
| Rb3–Rb4 | 3.638 | 1 | 0.031 | 1.82 | 1.82 |
| Rb1–Rb3 | 3.972 | 1 | 0.015 | 1.99 | 1.99 |
| K2–K3 | 3.528 | 1 | 0.023 | 1.76 | 1.76 |
| K1–K3 | 3.570 | 1 | 0.021 | 1.78 | 1.78 |
| K2–Rb1 | 3.403 | 1 | 0.037 | 1.63 | 1.77 |
| K1–Rb1 | 3.670 | 1 | 0.024 | 1.76 | 1.91 |
| K2–Rb2 | 4.044 | 1 | 0.009 | 1.94 | 2.10 |
| K3–Rb3 | 4.109 | 1 | 0.007 | 1.97 | 2.14 |

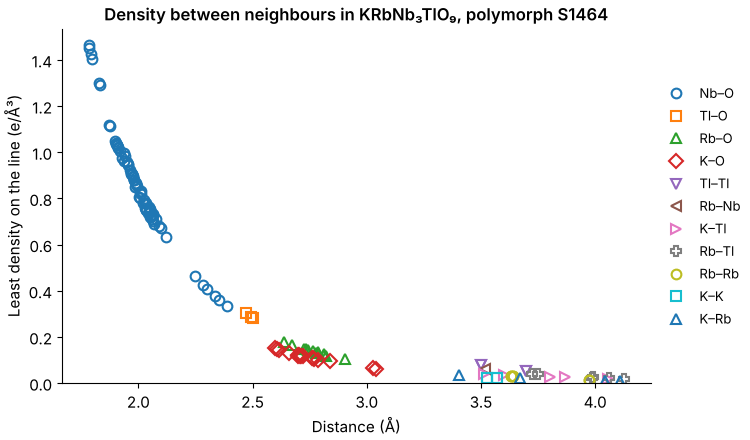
The least electron density on the straight line between each pair of neighbours, against their distance.

This is the density in e/Å³ along the densest contact of each pair of elements, against the share of the way from the first atom to the second.

| Share | Nb–O, 1.78 Å | Tl–O, 2.47 Å | Rb–O, 2.64 Å | K–O, 2.60 Å | Tl–Tl, 3.50 Å | Rb–Nb, 3.52 Å | K–Tl, 3.51 Å | Rb–Tl, 3.72 Å | Rb–Rb, 3.63 Å | K–K, 3.53 Å | K–Rb, 3.40 Å |
| --- | --- | --- | --- | --- | --- | --- | --- | --- | --- | --- | --- |
| 0.15 | 68.2 | 32.4 | 14 | 5.16 | 11.7 | 4.05 | 3.58 | 3.46 | 3.71 | 3.58 | 3.76 |
| 0.20 | 17.6 | 14.1 | 4.07 | 3.62 | 3.99 | 1.99 | 1.89 | 1.74 | 1.86 | 1.86 | 2.09 |
| 0.25 | 7.79 | 6.67 | 2.31 | 2.33 | 1.44 | 1.02 | 0.81 | 0.829 | 0.921 | 0.789 | 0.937 |
| 0.30 | 5.24 | 3.07 | 1.44 | 1.3 | 0.591 | 0.478 | 0.325 | 0.359 | 0.412 | 0.311 | 0.388 |
| 0.35 | 3.66 | 1.48 | 0.842 | 0.677 | 0.274 | 0.217 | 0.133 | 0.152 | 0.177 | 0.123 | 0.159 |
| 0.40 | 2.52 | 0.769 | 0.478 | 0.353 | 0.144 | 0.106 | 0.0621 | 0.0693 | 0.0783 | 0.0527 | 0.0703 |
| 0.45 | 1.83 | 0.453 | 0.279 | 0.203 | 0.092 | 0.0673 | 0.0416 | 0.042 | 0.0404 | 0.0284 | 0.0403 |
| 0.50 | 1.51 | 0.324 | 0.193 | 0.153 | 0.0804 | 0.0613 | 0.0454 | 0.0407 | 0.0314 | 0.0227 | 0.0388 |
| 0.55 | 1.49 | 0.307 | 0.186 | 0.172 | 0.101 | 0.0726 | 0.07 | 0.0584 | 0.0418 | 0.0288 | 0.0616 |
| 0.60 | 1.73 | 0.385 | 0.254 | 0.258 | 0.162 | 0.101 | 0.128 | 0.104 | 0.0815 | 0.0541 | 0.124 |
| 0.65 | 2.23 | 0.583 | 0.418 | 0.438 | 0.3 | 0.165 | 0.26 | 0.206 | 0.183 | 0.126 | 0.268 |
| 0.70 | 3.03 | 0.987 | 0.756 | 0.796 | 0.618 | 0.346 | 0.574 | 0.444 | 0.42 | 0.316 | 0.577 |
| 0.75 | 4.19 | 1.74 | 1.43 | 1.49 | 1.45 | 0.923 | 1.41 | 1.07 | 0.929 | 0.794 | 1.18 |
| 0.80 | 5.67 | 3.07 | 2.66 | 2.75 | 3.97 | 2.51 | 3.94 | 3.03 | 1.86 | 1.86 | 2.18 |
| 0.85 | 7.64 | 5.11 | 4.73 | 4.82 | 11.7 | 5.67 | 11.6 | 9.53 | 3.7 | 3.56 | 4.53 |

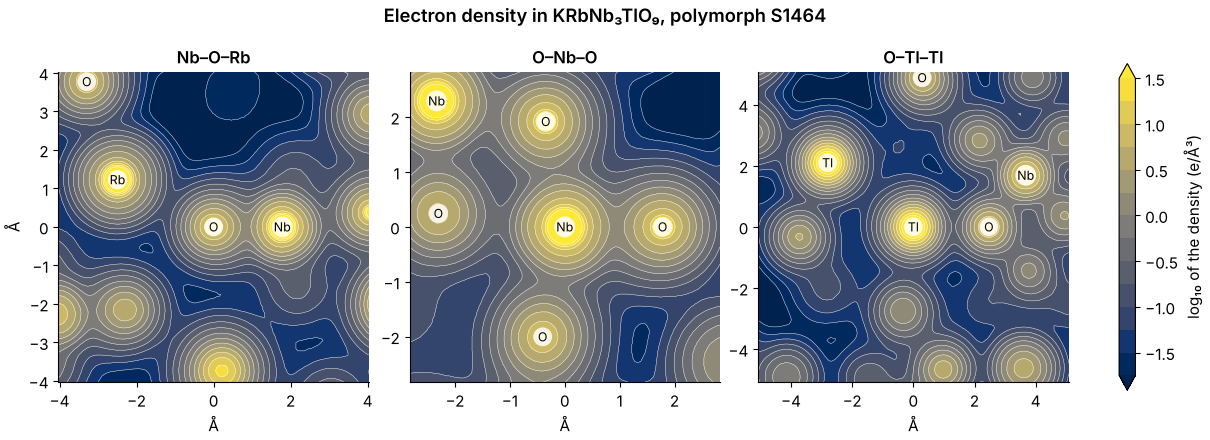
The density of all electrons in planes through Nb–O–Rb, O–Nb–O and O–Tl–Tl, with contours a quarter of a decade apart. Atoms within 0.35 Å of a plane are labelled.

The electron localisation function, ELF, is near 1 where electrons pair, 0.5 in a uniform gas, and near 0 between closed shells. It was found from the smooth valence orbitals on a grid of 60×60×70 points, so it is only qualitative near a nucleus, and means nothing inside the cores. These are its values along the same lines.

| Share | Nb–O | Tl–O | Rb–O | K–O | Tl–Tl | Rb–Nb | K–Tl | Rb–Tl | Rb–Rb | K–K | K–Rb |
| --- | --- | --- | --- | --- | --- | --- | --- | --- | --- | --- | --- |
| 0.25 | 0.80 | 0.14 | 0.88 | 0.87 | 0.35 | 0.88 | 0.83 | 0.88 | 0.89 | 0.84 | 0.85 |
| 0.30 | 0.79 | 0.20 | 0.88 | 0.85 | 0.42 | 0.78 | 0.66 | 0.76 | 0.80 | 0.68 | 0.74 |
| 0.35 | 0.72 | 0.30 | 0.82 | 0.73 | 0.34 | 0.46 | 0.26 | 0.42 | 0.56 | 0.31 | 0.43 |
| 0.40 | 0.58 | 0.32 | 0.63 | 0.41 | 0.21 | 0.11 | 0.04 | 0.08 | 0.17 | 0.05 | 0.08 |
| 0.45 | 0.41 | 0.22 | 0.27 | 0.11 | 0.09 | 0.03 | 0.01 | 0.02 | 0.02 | 0.01 | 0.01 |
| 0.50 | 0.34 | 0.13 | 0.07 | 0.04 | 0.07 | 0.03 | 0.03 | 0.02 | 0.01 | 0.01 | 0.01 |
| 0.55 | 0.41 | 0.14 | 0.07 | 0.10 | 0.16 | 0.04 | 0.10 | 0.09 | 0.02 | 0.01 | 0.08 |
| 0.60 | 0.58 | 0.32 | 0.24 | 0.35 | 0.33 | 0.04 | 0.25 | 0.26 | 0.20 | 0.06 | 0.40 |
| 0.65 | 0.74 | 0.60 | 0.60 | 0.68 | 0.42 | 0.06 | 0.35 | 0.37 | 0.57 | 0.33 | 0.71 |
| 0.70 | 0.81 | 0.79 | 0.79 | 0.81 | 0.45 | 0.15 | 0.41 | 0.43 | 0.80 | 0.68 | 0.84 |
| 0.75 | 0.79 | 0.84 | 0.85 | 0.86 | 0.37 | 0.49 | 0.35 | 0.40 | 0.88 | 0.83 | 0.89 |

| Pair | Mean ELF where the density is least |
| --- | --- |
| Nb–O | 0.26 |
| Tl–O | 0.11 |
| Rb–O | 0.05 |
| K–O | 0.03 |
| Tl–Tl | 0.05 |
| Rb–Nb | 0.03 |
| K–Tl | 0.01 |
| Rb–Tl | 0.01 |
| Rb–Rb | 0.01 |
| K–K | 0.01 |
| K–Rb | 0.01 |

Its maxima above 0.6 that lie over 0.45 Å from every nucleus mark bonding pairs, lone pairs, or the closed outer shell of an anion or a cation. One this close to a heavy atom can lie inside its core. In a void with almost no density the function is unreliable. Those over 0.5 Å beyond the nearest atom's covalent radius aren't listed. This is the highest beside each site.

| Nearest site | ELF | Fractional position | Distance (Å) | Next nearest | Its distance (Å) |
| --- | --- | --- | --- | --- | --- |
| Rb2 | 0.90 | 0.550 0.133 0.700 | 0.74 | O18 | 2.31 |
| Rb3 | 0.90 | 0.767 0.517 0.957 | 0.74 | O20 | 2.41 |
| Rb4 | 0.90 | 0.400 0.100 0.957 | 0.80 | O16 | 2.39 |
| Rb1 | 0.90 | 0.617 0.917 0.071 | 0.76 | O22 | 2.17 |
| Nb4 | 0.89 | 0.467 0.417 0.286 | 0.61 | O27 | 1.81 |
| Nb7 | 0.89 | 0.533 0.583 0.714 | 0.56 | O28 | 1.81 |
| Nb3 | 0.89 | 0.200 0.917 0.057 | 0.62 | O16 | 1.78 |
| Nb8 | 0.88 | 0.800 0.083 0.957 | 0.56 | O3 | 1.75 |
| Nb12 | 0.88 | 0.133 0.750 0.614 | 0.63 | O15 | 1.71 |
| K2 | 0.88 | 0.367 0.750 0.314 | 0.66 | O7 | 2.34 |
| K1 | 0.88 | 0.283 0.567 0.000 | 0.70 | O5 | 2.34 |
| Nb11 | 0.88 | 0.850 0.233 0.371 | 0.55 | O4 | 1.72 |
| O13 | 0.88 | 0.783 0.317 0.843 | 0.60 | Nb8 | 2.38 |
| O14 | 0.88 | 0.533 0.333 0.814 | 0.60 | Rb4 | 2.28 |
| K3 | 0.88 | 0.033 0.417 0.257 | 0.66 | O4 | 2.21 |
| K4 | 0.88 | 0.283 0.250 0.400 | 0.64 | O27 | 2.32 |
| O1 | 0.88 | 0.450 0.633 0.143 | 0.62 | Rb1 | 2.23 |
| O2 | 0.88 | 0.183 0.667 0.171 | 0.60 | K3 | 2.14 |
| Nb1 | 0.88 | 0.333 0.750 0.786 | 0.57 | O15 | 1.64 |
| O25 | 0.87 | 0.150 0.017 0.514 | 0.60 | K4 | 2.21 |
| Nb2 | 0.87 | 0.650 0.250 0.229 | 0.55 | O4 | 1.55 |
| Nb10 | 0.87 | 0.333 0.583 0.543 | 0.54 | O28 | 1.63 |
| Nb6 | 0.87 | 0.983 0.917 0.886 | 0.51 | O16 | 1.64 |
| O26 | 0.87 | 0.900 0.050 0.529 | 0.61 | Tl3 | 2.20 |
| Nb5 | 0.87 | 0.683 0.417 0.457 | 0.55 | O27 | 1.62 |
| Nb9 | 0.87 | 0.017 0.067 0.114 | 0.56 | O3 | 1.59 |
| O5 | 0.86 | 0.400 0.600 0.886 | 0.58 | K1 | 2.11 |
| O20 | 0.86 | 0.950 0.683 0.971 | 0.60 | Rb3 | 2.16 |
| O6 | 0.86 | 0.050 0.317 0.043 | 0.57 | K1 | 2.19 |
| O19 | 0.86 | 0.567 0.350 0.100 | 0.57 | Nb2 | 2.28 |
| O7 | 0.86 | 0.250 0.717 0.429 | 0.58 | K2 | 2.11 |
| O4 | 0.86 | 0.850 0.400 0.286 | 0.61 | K3 | 2.07 |
| O32 | 0.86 | 0.300 0.350 0.600 | 0.56 | Nb10 | 2.33 |
| O27 | 0.86 | 0.483 0.267 0.386 | 0.59 | K4 | 2.09 |
| O8 | 0.86 | 0.617 0.017 0.314 | 0.57 | K2 | 2.16 |
| O18 | 0.86 | 0.383 0.983 0.714 | 0.57 | Nb1 | 2.28 |
| O16 | 0.86 | 0.200 0.067 0.971 | 0.60 | Rb4 | 2.07 |
| O3 | 0.86 | 0.800 0.933 0.029 | 0.58 | Rb1 | 2.06 |
| O17 | 0.86 | 0.783 0.300 0.571 | 0.61 | Rb2 | 2.28 |
| O29 | 0.86 | 0.100 0.967 0.243 | 0.60 | Tl2 | 2.23 |
| O30 | 0.86 | 0.717 0.650 0.357 | 0.61 | Tl2 | 2.18 |
| O31 | 0.86 | 0.900 0.050 0.771 | 0.58 | Tl3 | 2.22 |
| O23 | 0.85 | 0.650 0.000 0.857 | 0.58 | Nb8 | 1.58 |
| O33 | 0.85 | 0.017 0.350 0.443 | 0.58 | Nb11 | 1.52 |
| O10 | 0.85 | 0.433 0.583 0.386 | 0.62 | Nb4 | 1.82 |
| O34 | 0.85 | 0.067 0.850 0.700 | 0.58 | Nb12 | 1.53 |
| O15 | 0.85 | 0.150 0.567 0.671 | 0.61 | Nb10 | 2.07 |
| O28 | 0.85 | 0.517 0.767 0.643 | 0.59 | Tl4 | 2.07 |
| O24 | 0.85 | 0.633 0.517 0.643 | 0.58 | Nb7 | 1.54 |
| O9 | 0.85 | 0.367 0.967 0.171 | 0.61 | Nb3 | 1.74 |
| O12 | 0.85 | 0.250 0.783 0.957 | 0.59 | Nb3 | 1.65 |
| O36 | 0.85 | 0.900 0.117 0.271 | 0.58 | Nb11 | 1.70 |
| O35 | 0.85 | 0.983 0.667 0.486 | 0.59 | Nb12 | 1.75 |
| O21 | 0.85 | 0.683 0.683 0.843 | 0.60 | Nb7 | 1.81 |
| O22 | 0.85 | 0.750 0.183 0.057 | 0.59 | Nb8 | 1.56 |
| O11 | 0.85 | 0.233 0.233 0.214 | 0.60 | Nb9 | 1.65 |

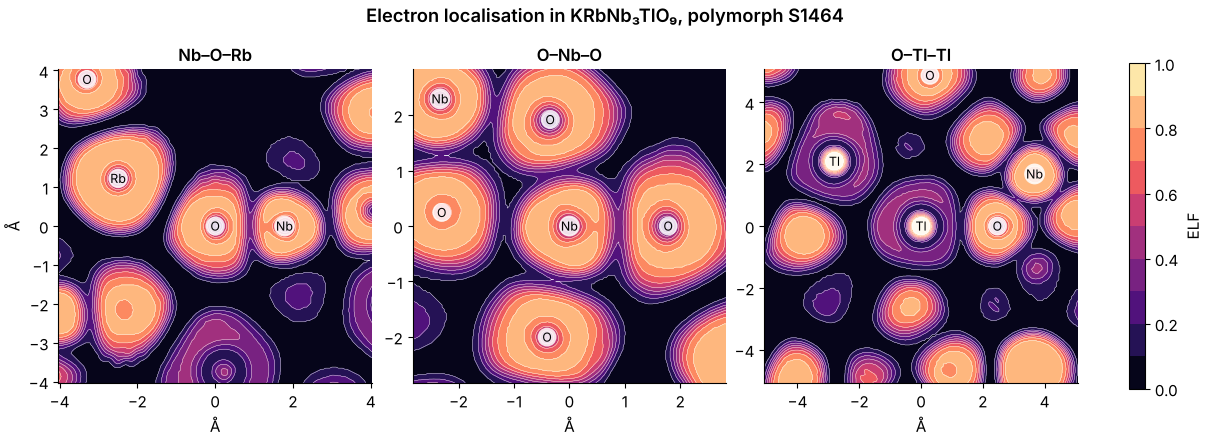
The electron localisation function of the valence electrons in planes through Nb–O–Rb, O–Nb–O and O–Tl–Tl. Atoms within 0.35 Å of a plane are labelled, and values inside their cores mean nothing. Any specks or ragged edges where the density is low are numerical noise.

VASP averages an electron's electrostatic energy in the smooth density over a small sphere round each nucleus. Between atoms of one element, a lower energy tends to bind the core electrons more tightly. It isn't a core level, which also feels exchange and correlation, and the true shape of the atom's own shells inside its sphere. So calculated core levels can split by more or less. These are VASP's values in eV, with the atoms in order of atomic number.

```
 average (electrostatic) potential at core
       1-119.6876       2-119.6741       3-119.4364       4-119.4672       5-119.6187
       6-119.6719       7-119.6372       8-119.6784       9-119.7610      10-119.7681
      11-119.7826      12-119.7476      13-119.6030      14-119.6456      15-119.6217
      16-119.4777      17-119.6987      18-119.6731      19-119.6752      20-119.6771
      21-119.8119      22-119.7189      23-119.8061      24-119.8377      25-119.8626
      26-119.8345      27-119.4340      28-119.5552      29-119.6670      30-119.6818
      31-119.6753      32-119.7189      33-119.8057      34-119.7837      35-119.7657
      36-119.7229      37 -81.9138      38 -81.9448      39 -81.4683      40 -81.4387
      41 -56.1222      42 -56.7137      43 -56.6031      44 -56.0424      45-112.0186
      46-112.0726      47-111.8329      48-111.7822      49-112.0801      50-112.0659
      51-111.7801      52-111.7579      53-112.0705      54-112.0281      55-111.9014
      56-111.9541      57 -54.2102      58 -54.4548      59 -54.4223      60 -54.2560
```

| Site | Energy at the core (eV) | Below the element's mean (eV) | Madelung potential of the Bader charges (V) | Of the nominal charges (V) |
| --- | --- | --- | --- | --- |
| K1 | -81.914 | +0.22 | -8.18 | -12.44 |
| K2 | -81.945 | +0.25 | -8.47 | -12.68 |
| K3 | -81.468 | -0.22 | -8.87 | -12.19 |
| K4 | -81.439 | -0.25 | -9.19 | -12.47 |
| Rb1 | -56.122 | -0.25 | -8.29 | -11.45 |
| Rb2 | -56.714 | +0.34 | -8.21 | -12.24 |
| Rb3 | -56.603 | +0.23 | -8.02 | -12.15 |
| Rb4 | -56.042 | -0.33 | -8.49 | -11.86 |
| Nb1 | -112.019 | +0.07 | -29.47 | -48.70 |
| Nb2 | -112.073 | +0.13 | -29.29 | -48.26 |
| Nb3 | -111.833 | -0.11 | -29.17 | -50.16 |
| Nb4 | -111.782 | -0.16 | -29.12 | -50.09 |
| Nb5 | -112.080 | +0.13 | -29.66 | -48.60 |
| Nb6 | -112.066 | +0.12 | -29.55 | -48.58 |
| Nb7 | -111.780 | -0.17 | -29.37 | -50.50 |
| Nb8 | -111.758 | -0.19 | -29.15 | -50.28 |
| Nb9 | -112.070 | +0.13 | -29.38 | -48.31 |
| Nb10 | -112.028 | +0.08 | -29.59 | -48.73 |
| Nb11 | -111.901 | -0.04 | -29.55 | -50.36 |
| Nb12 | -111.954 | +0.01 | -29.84 | -50.67 |
| Tl1 | -54.210 | -0.13 | -8.22 | -11.76 |
| Tl2 | -54.455 | +0.12 | -8.09 | -12.75 |
| Tl3 | -54.422 | +0.09 | -8.18 | -13.14 |
| Tl4 | -54.256 | -0.08 | -8.34 | -11.61 |
| O1 | -119.688 | 0.00 | +13.43 | +21.51 |
| O2 | -119.674 | -0.01 | +13.26 | +21.21 |
| O3 | -119.436 | -0.25 | +16.71 | +29.70 |
| O4 | -119.467 | -0.22 | +16.59 | +29.48 |
| O5 | -119.619 | -0.07 | +15.46 | +26.60 |
| O6 | -119.672 | -0.01 | +15.70 | +26.83 |
| O7 | -119.637 | -0.05 | +15.11 | +26.08 |
| O8 | -119.678 | -0.01 | +15.52 | +26.65 |
| O9 | -119.761 | +0.08 | +15.27 | +26.90 |
| O10 | -119.768 | +0.08 | +15.24 | +26.90 |
| O11 | -119.783 | +0.10 | +15.35 | +27.22 |
| O12 | -119.748 | +0.06 | +15.14 | +26.88 |
| O13 | -119.603 | -0.08 | +12.80 | +20.95 |
| O14 | -119.646 | -0.04 | +12.83 | +20.89 |
| O15 | -119.622 | -0.06 | +16.15 | +29.03 |
| O16 | -119.478 | -0.21 | +16.59 | +29.58 |
| O17 | -119.699 | +0.01 | +15.17 | +26.45 |
| O18 | -119.673 | -0.01 | +15.29 | +26.57 |
| O19 | -119.675 | -0.01 | +15.77 | +27.26 |
| O20 | -119.677 | -0.01 | +15.45 | +26.90 |
| O21 | -119.812 | +0.13 | +14.64 | +26.44 |
| O22 | -119.719 | +0.03 | +15.05 | +26.93 |
| O23 | -119.806 | +0.12 | +14.81 | +26.60 |
| O24 | -119.838 | +0.15 | +14.56 | +26.51 |
| O25 | -119.863 | +0.18 | +12.19 | +20.00 |
| O26 | -119.835 | +0.15 | +12.29 | +20.38 |
| O27 | -119.434 | -0.25 | +16.39 | +29.15 |
| O28 | -119.555 | -0.13 | +16.09 | +28.84 |
| O29 | -119.667 | -0.02 | +15.19 | +26.45 |
| O30 | -119.682 | 0.00 | +15.19 | +26.87 |
| O31 | -119.675 | -0.01 | +14.92 | +26.20 |
| O32 | -119.719 | +0.03 | +15.10 | +26.62 |
| O33 | -119.806 | +0.12 | +14.77 | +26.74 |
| O34 | -119.784 | +0.10 | +14.49 | +26.34 |
| O35 | -119.766 | +0.08 | +14.54 | +26.37 |
| O36 | -119.723 | +0.04 | +15.04 | +26.77 |

The Madelung potentials are Ewald sums over point charges at the other nuclei. A higher one binds electrons more tightly, but it leaves out the atom's own charge and the shapes of its neighbours, so it need not follow small shifts. Their energy, E = ½ Σ qV, is -14.46 eV per atom with the Bader charges and -41.62 with the nominal ones.

## Powder patterns and thermal motion of polymorph S1464

DFT here is VASP in r²SCAN+rVV10.

The phonons here are calculated in the learned interatomic potential that was used for the structure search.

A powder pattern is how a laboratory would recognise the phase. The lines' places follow from the cell by Bragg's law, λ = 2d sin θ, and their strengths from the structure factor F = Σ f·exp(−2π² g·U·g)·exp(2πi g·r), summed over the atoms. Here g is the reciprocal vector of length 1/d, r an atom's place, U its tensor of mean square displacements, and f its scattering strength. For X-rays f starts at the atomic number and falls with sin θ/λ, and for neutrons it's a fixed length, which doesn't grow with the atomic number. Both come from standard tables for neutral, natural atoms. The wavelength is set to λ = 1.5406 Å (copper Kα₁) throughout.

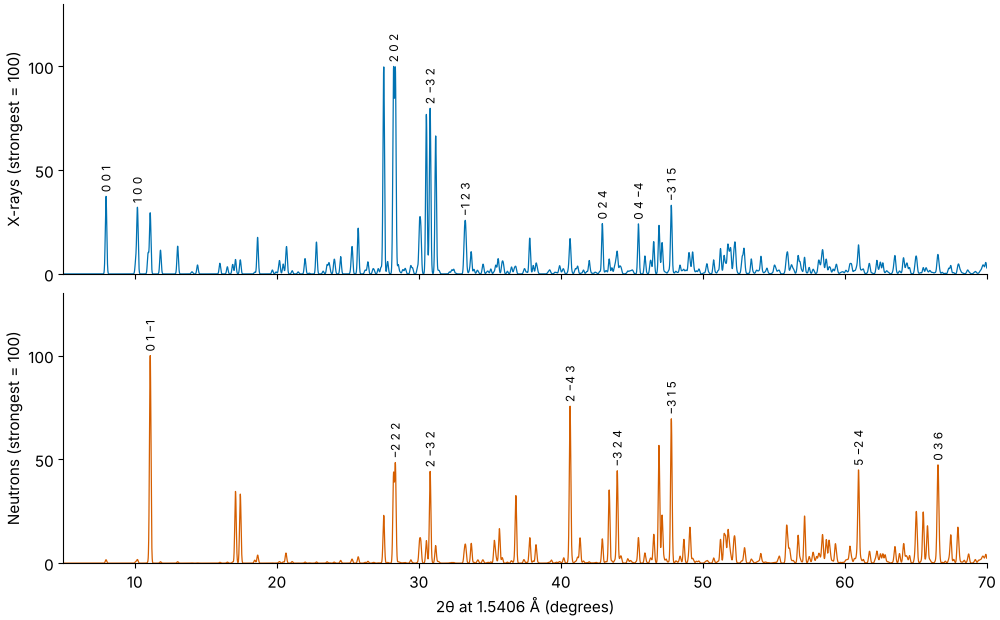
The calculated powder pattern of S1464, for X-rays (top) and neutrons (bottom). Lines are given a full width of 0.12°, and some strong peaks are labelled, in the conventional cell of S1464, by the reflection that adds the most at their top.

### Polymorph S1464

DFT's static cell, in P1, has a = 9.570, b = 9.883 and c = 11.508 Å, with α = 102.3°, β = 94.2° and γ = 113.0°. No thermal expansion could be calculated for it, so that cell is used, and a warm sample's lines would shift.

Its harmonic phonons in the learned potential aren't all real as interpolated, so no thermal factors are applied, and the lines at high angles are too strong.

#### The strongest X-ray line, worked through

For 2 1 −2, d = 3.2369 Å, so 2θ = 27.53° and sin θ/λ = 0.1545 per Å. Each element's sum is over its atoms in the calculated cell of 60, and holds their phases.

| Element | f (electrons) | Sum, real part | Imaginary part |
| --- | --- | --- | --- |
| O | 6.40 | −6.054 | 0.077 |
| K | 15.11 | 3.380 | −0.084 |
| Rb | 31.46 | 3.197 | 0.059 |
| Nb | 34.64 | 10.399 | −0.024 |
| Tl | 72.54 | 3.614 | −0.081 |

Adding f times each sum gives |F| = 735.3 electrons. The line's strength is |F|² times the number of equivalent reflections, 2, times the Lorentz and polarisation factor (1 + cos²2θ)/(sin²θ·cos θ) = 32.5. Neutrons have the same form without the factor 1 + cos²2θ.

#### Lines

From 2θ = 3.1° to 70°, 306 distinct reflections reach 1% of the strongest for X-rays or for neutrons. These are the 150 strongest. Reflections that overlap are listed apart.

| h k l | d (Å) | 2θ (°) | Equivalents | X-ray F (electrons) | X-ray strength (strongest = 100) | Neutron F (fm) | Neutron strength (strongest = 100) |
| --- | --- | --- | --- | --- | --- | --- | --- |
| 0 0 1 | 11.0745 | 7.98 | 2 | 128.1 | 38.4 | 8.4 | 1.6 |
| 0 1 0 | 8.7767 | 10.07 | 2 | 65.8 | 6.3 | 6.9 | 0.7 |
| 1 0 0 | 8.6748 | 10.19 | 2 | 151.0 | 32.5 | 10.9 | 1.7 |
| 1 −1 0 | 8.0806 | 10.94 | 2 | 90.3 | 10.1 | 6.1 | 0.5 |
| 0 1 −1 | 7.9732 | 11.09 | 2 | 158.2 | 30.1 | 90.4 | 100.0 |
| 1 0 −1 | 7.4870 | 11.81 | 2 | 105.3 | 11.7 | 8.0 | 0.7 |
| 1 −1 1 | 6.7938 | 13.02 | 2 | 125.6 | 13.7 | 8.7 | 0.7 |
| 0 1 1 | 6.1382 | 14.42 | 2 | 79.3 | 4.4 | 3.8 | 0.1 |
| 0 0 2 | 5.5372 | 15.99 | 2 | 96.1 | 5.3 | 8.3 | 0.4 |
| 0 1 −2 | 5.3617 | 16.52 | 2 | 81.3 | 3.5 | 9.6 | 0.5 |
| 1 1 −1 | 5.2434 | 16.90 | 2 | 95.9 | 4.7 | 10.2 | 0.6 |
| 1 1 0 | 5.1829 | 17.09 | 2 | 119.6 | 7.1 | 81.5 | 34.5 |
| 1 0 −2 | 5.0834 | 17.43 | 2 | 120.5 | 7.0 | 81.5 | 33.3 |
| 2 −1 0 | 4.7552 | 18.65 | 2 | 99.9 | 4.2 | 16.1 | 1.1 |
| 1 −2 1 | 4.7538 | 18.65 | 2 | 181.2 | 13.7 | 17.1 | 1.3 |
| 1 1 −2 | 4.3927 | 20.20 | 2 | 117.5 | 4.9 | 11.4 | 0.5 |
| 1 0 2 | 4.3393 | 20.45 | 2 | 105.2 | 3.8 | 9.7 | 0.3 |
| 2 0 −1 | 4.2992 | 20.64 | 2 | 83.2 | 2.3 | 34.9 | 4.4 |
| 1 1 1 | 4.2879 | 20.70 | 2 | 174.0 | 10.2 | 10.6 | 0.4 |
| 2 −2 0 | 4.0403 | 21.98 | 2 | 144.5 | 6.2 | 10.7 | 0.4 |
| 2 −2 1 | 3.8982 | 22.79 | 2 | 239.2 | 15.8 | 14.0 | 0.6 |
| 0 1 −3 | 3.7756 | 23.54 | 2 | 131.0 | 4.4 | 15.2 | 0.6 |
| 0 2 1 | 3.7558 | 23.67 | 2 | 138.9 | 4.9 | 4.3 | 0.1 |
| −2 2 1 | 3.7007 | 24.03 | 2 | 135.9 | 4.5 | 12.1 | 0.4 |
| 0 0 3 | 3.6915 | 24.09 | 2 | 123.4 | 3.7 | 6.6 | 0.1 |
| 1 0 −3 | 3.6306 | 24.50 | 2 | 189.9 | 8.5 | 22.6 | 1.3 |
| 1 2 −1 | 3.5165 | 25.31 | 2 | 236.1 | 12.3 | 27.4 | 1.8 |
| 1 1 −3 | 3.4589 | 25.74 | 2 | 272.9 | 15.9 | 30.1 | 2.1 |
| 2 1 −1 | 3.4588 | 25.74 | 2 | 161.5 | 5.6 | 18.6 | 0.8 |
| 2 1 0 | 3.3701 | 26.43 | 2 | 141.4 | 4.0 | 18.0 | 0.7 |
| −1 1 3 | 3.2598 | 27.34 | 2 | 130.3 | 3.2 | 8.1 | 0.1 |
| 1 −2 3 | 3.2434 | 27.48 | 2 | 150.8 | 4.2 | 14.6 | 0.4 |
| 2 1 −2 | 3.2369 | 27.53 | 2 | 735.3 | 100.0 | 105.0 | 22.8 |
| 1 −3 0 | 3.2065 | 27.80 | 2 | 166.0 | 5.0 | 10.8 | 0.2 |
| 2 0 2 | 3.1594 | 28.22 | 2 | 746.1 | 97.7 | 145.5 | 41.7 |
| −2 2 2 | 3.1452 | 28.35 | 2 | 750.7 | 97.9 | 154.5 | 46.7 |
| −3 1 1 | 3.1240 | 28.55 | 2 | 140.5 | 3.4 | 10.5 | 0.2 |
| 1 2 1 | 3.0193 | 29.56 | 2 | 133.9 | 2.9 | 10.9 | 0.2 |
| −2 1 3 | 2.9853 | 29.91 | 2 | 135.9 | 2.9 | 12.8 | 0.3 |
| 3 −1 1 | 2.9713 | 30.05 | 2 | 379.9 | 22.1 | 73.0 | 9.3 |
| −3 2 1 | 2.9624 | 30.14 | 2 | 353.7 | 19.1 | 71.8 | 9.0 |
| 0 3 0 | 2.9256 | 30.53 | 2 | 703.0 | 73.3 | 75.0 | 9.6 |
| −1 3 1 | 2.9108 | 30.69 | 2 | 156.7 | 3.6 | 18.1 | 0.5 |
| 2 −3 2 | 2.9007 | 30.80 | 2 | 747.6 | 81.4 | 162.3 | 44.0 |
| 0 1 −4 | 2.8651 | 31.19 | 2 | 687.8 | 67.0 | 68.8 | 7.7 |
| 1 1 3 | 2.6955 | 33.21 | 2 | 333.1 | 13.7 | 55.9 | 4.5 |
| 3 −3 0 | 2.6935 | 33.24 | 2 | 168.8 | 3.5 | 24.4 | 0.9 |
| −1 2 3 | 2.6888 | 33.29 | 2 | 315.7 | 12.3 | 58.7 | 5.0 |
| −3 2 2 | 2.6879 | 33.31 | 2 | 175.3 | 3.8 | 18.7 | 0.5 |
| 0 3 −3 | 2.6577 | 33.70 | 2 | 283.7 | 9.6 | 81.8 | 9.5 |
| 1 2 2 | 2.5944 | 34.54 | 2 | 163.7 | 3.0 | 22.9 | 0.7 |
| −1 3 2 | 2.5392 | 35.32 | 2 | 15.6 | 0.0 | 89.9 | 10.5 |
| 1 3 −2 | 2.5321 | 35.42 | 2 | 198.0 | 4.2 | 50.0 | 3.2 |
| 3 1 −1 | 2.5207 | 35.59 | 2 | 239.0 | 6.1 | 13.5 | 0.2 |
| 1 0 4 | 2.5145 | 35.68 | 2 | 30.3 | 0.1 | 113.8 | 16.5 |
| 3 0 −3 | 2.4957 | 35.96 | 2 | 199.7 | 4.1 | 1.3 | 0.0 |
| 2 2 −3 | 2.4380 | 36.84 | 2 | 170.8 | 2.9 | 163.8 | 32.2 |
| 4 −2 0 | 2.3776 | 37.81 | 2 | 355.1 | 11.7 | 84.7 | 8.2 |
| −4 1 1 | 2.3510 | 38.25 | 2 | 207.9 | 3.9 | 88.1 | 8.7 |
| −1 4 1 | 2.2176 | 40.65 | 2 | 5.7 | 0.0 | 131.9 | 17.5 |
| 2 −4 3 | 2.2176 | 40.65 | 2 | 444.8 | 15.7 | 238.5 | 57.1 |
| 1 −1 5 | 2.1814 | 41.36 | 2 | 43.2 | 0.1 | 111.7 | 12.2 |
| 4 0 −2 | 2.1496 | 42.00 | 2 | 260.0 | 5.0 | 24.5 | 0.6 |
| 0 2 4 | 2.1052 | 42.93 | 2 | 592.1 | 24.6 | 110.5 | 11.1 |
| 3 1 2 | 2.0829 | 43.41 | 2 | 328.1 | 7.4 | 198.5 | 35.2 |
| 4 −1 2 | 2.0743 | 43.60 | 2 | 212.0 | 3.0 | 34.6 | 1.1 |
| −3 2 4 | 2.0573 | 43.98 | 2 | 370.9 | 9.1 | 224.1 | 43.9 |
| 1 −3 5 | 2.0497 | 44.15 | 2 | 213.2 | 3.0 | 38.4 | 1.3 |
| 0 4 −4 | 1.9933 | 45.47 | 2 | 630.0 | 24.5 | 118.1 | 11.5 |
| 2 −5 1 | 1.9746 | 45.92 | 2 | 380.5 | 8.7 | 77.4 | 4.9 |
| −4 4 1 | 1.9596 | 46.29 | 2 | 259.0 | 4.0 | 41.5 | 1.4 |
| 4 −2 3 | 1.9571 | 46.36 | 2 | 251.7 | 3.7 | 40.6 | 1.3 |
| 2 −3 5 | 1.9498 | 46.54 | 2 | 376.4 | 8.3 | 78.3 | 4.9 |
| 4 −4 2 | 1.9491 | 46.56 | 2 | 327.9 | 6.3 | 104.9 | 8.7 |
| 3 2 1 | 1.9352 | 46.91 | 2 | 633.4 | 23.1 | 268.9 | 56.6 |
| 4 1 0 | 1.9266 | 47.14 | 2 | 495.7 | 14.0 | 167.6 | 21.8 |
| −4 1 4 | 1.9027 | 47.76 | 2 | 480.2 | 12.7 | 166.2 | 21.0 |
| −3 1 5 | 1.9016 | 47.79 | 2 | 619.4 | 21.1 | 254.8 | 49.2 |
| 1 −5 3 | 1.8694 | 48.67 | 2 | 114.5 | 0.7 | 121.4 | 10.8 |
| −2 4 3 | 1.8574 | 49.00 | 2 | 339.4 | 6.0 | 36.1 | 0.9 |
| 5 −1 0 | 1.8556 | 49.05 | 2 | 249.1 | 3.2 | 29.4 | 0.6 |
| 1 −4 5 | 1.8540 | 49.10 | 2 | 208.6 | 2.3 | 142.0 | 14.6 |
| −5 2 2 | 1.8481 | 49.27 | 2 | 288.3 | 4.3 | 37.3 | 1.0 |
| 2 0 5 | 1.8473 | 49.29 | 2 | 315.9 | 5.1 | 33.7 | 0.8 |
| −3 5 1 | 1.8131 | 50.28 | 2 | 261.3 | 3.4 | 24.0 | 0.4 |
| 3 −2 5 | 1.7972 | 50.76 | 2 | 337.0 | 5.5 | 39.0 | 1.0 |
| 2 3 2 | 1.7812 | 51.25 | 2 | 496.9 | 11.6 | 127.7 | 11.0 |
| 4 −5 0 | 1.7732 | 51.50 | 2 | 433.6 | 8.7 | 138.7 | 12.9 |
| 2 −5 4 | 1.7697 | 51.61 | 2 | 272.6 | 3.4 | 130.0 | 11.3 |
| 5 −3 2 | 1.7652 | 51.75 | 2 | 251.8 | 2.9 | 21.9 | 0.3 |
| 4 −3 4 | 1.7644 | 51.77 | 2 | 437.5 | 8.8 | 146.4 | 14.2 |
| 5 0 −1 | 1.7613 | 51.87 | 2 | 392.7 | 7.1 | 106.9 | 7.5 |
| 2 4 −2 | 1.7583 | 51.97 | 2 | 502.0 | 11.5 | 70.7 | 3.3 |
| −5 1 3 | 1.7515 | 52.18 | 2 | 402.8 | 7.3 | 113.0 | 8.4 |
| −2 1 6 | 1.7488 | 52.27 | 2 | 476.6 | 10.2 | 122.6 | 9.8 |
| 3 3 −3 | 1.7478 | 52.30 | 2 | 303.5 | 4.1 | 4.6 | 0.0 |
| 3 2 −5 | 1.7329 | 52.78 | 2 | 368.8 | 6.0 | 14.8 | 0.1 |
| 2 2 −6 | 1.7294 | 52.90 | 2 | 483.2 | 10.2 | 70.8 | 3.2 |
| 3 3 0 | 1.7276 | 52.96 | 2 | 184.7 | 1.5 | 85.9 | 4.7 |
| −2 5 2 | 1.7140 | 53.41 | 2 | 400.7 | 6.9 | 52.0 | 1.7 |
| 2 −1 6 | 1.6938 | 54.10 | 2 | 399.7 | 6.6 | 51.0 | 1.6 |
| 0 5 1 | 1.6673 | 55.03 | 2 | 300.8 | 3.6 | 18.8 | 0.2 |
| 1 5 −1 | 1.6437 | 55.89 | 2 | 372.7 | 5.4 | 161.8 | 15.3 |
| 2 −6 2 | 1.6413 | 55.98 | 2 | 463.8 | 8.3 | 123.6 | 8.9 |
| 1 3 4 | 1.6380 | 56.11 | 2 | 124.8 | 0.6 | 103.7 | 6.3 |
| 0 1 −7 | 1.6337 | 56.26 | 2 | 293.4 | 3.3 | 31.0 | 0.6 |
| −1 2 6 | 1.6220 | 56.71 | 2 | 121.3 | 0.5 | 94.1 | 5.1 |
| 2 −4 6 | 1.6217 | 56.72 | 2 | 451.8 | 7.6 | 119.7 | 8.2 |
| 4 2 −4 | 1.6185 | 56.84 | 2 | 372.4 | 5.1 | 60.8 | 2.1 |
| 1 2 −7 | 1.6101 | 57.17 | 2 | 443.2 | 7.2 | 195.0 | 21.5 |
| 0 5 −5 | 1.5946 | 57.77 | 2 | 225.7 | 1.8 | 83.6 | 3.9 |
| −6 2 1 | 1.5887 | 58.01 | 2 | 87.6 | 0.3 | 75.2 | 3.1 |
| 6 −3 0 | 1.5851 | 58.15 | 2 | 359.8 | 4.6 | 69.7 | 2.7 |
| 4 0 4 | 1.5797 | 58.37 | 2 | 304.8 | 3.3 | 78.5 | 3.4 |
| 5 −1 3 | 1.5779 | 58.44 | 2 | 439.5 | 6.7 | 143.0 | 11.2 |
| −4 4 4 | 1.5726 | 58.66 | 2 | 300.4 | 3.1 | 83.7 | 3.8 |
| −5 4 3 | 1.5713 | 58.71 | 2 | 381.9 | 5.0 | 127.4 | 8.8 |
| 4 −6 1 | 1.5672 | 58.88 | 2 | 256.3 | 2.3 | 137.1 | 10.2 |
| 4 −4 5 | 1.5564 | 59.33 | 2 | 233.7 | 1.8 | 125.3 | 8.4 |
| 1 4 3 | 1.5544 | 59.41 | 2 | 345.3 | 4.0 | 76.0 | 3.1 |
| −6 1 2 | 1.5324 | 60.35 | 2 | 308.9 | 3.1 | 117.7 | 7.2 |
| −1 1 7 | 1.5295 | 60.48 | 2 | 332.4 | 3.6 | 61.3 | 1.9 |
| 4 3 −2 | 1.5209 | 60.86 | 2 | 280.6 | 2.5 | 78.1 | 3.1 |
| −5 5 2 | 1.5188 | 60.95 | 2 | 485.1 | 7.5 | 206.5 | 21.9 |
| 5 −2 4 | 1.5182 | 60.98 | 2 | 442.1 | 6.2 | 214.4 | 23.6 |
| 0 6 −3 | 1.5017 | 61.72 | 2 | 301.9 | 2.8 | 77.9 | 3.1 |
| 4 1 −6 | 1.5006 | 61.77 | 2 | 245.5 | 1.9 | 76.0 | 2.9 |
| 3 1 5 | 1.4901 | 62.25 | 2 | 432.8 | 5.7 | 90.9 | 4.1 |
| −3 4 5 | 1.4845 | 62.52 | 2 | 388.7 | 4.5 | 90.9 | 4.1 |
| 0 4 −7 | 1.4811 | 62.68 | 2 | 312.0 | 2.9 | 89.1 | 3.9 |
| 2 5 −3 | 1.4777 | 62.84 | 2 | 61.3 | 0.1 | 88.6 | 3.8 |
| 2 −6 5 | 1.4637 | 63.51 | 2 | 355.0 | 3.7 | 84.7 | 3.5 |
| 0 6 0 | 1.4628 | 63.55 | 2 | 416.6 | 5.0 | 98.4 | 4.7 |
| 2 3 −7 | 1.4566 | 63.85 | 2 | 59.6 | 0.1 | 92.2 | 4.1 |
| 5 −6 2 | 1.4515 | 64.11 | 2 | 353.9 | 3.6 | 82.6 | 3.2 |
| 4 −6 4 | 1.4503 | 64.16 | 2 | 348.8 | 3.4 | 122.2 | 7.1 |
| 6 0 0 | 1.4458 | 64.39 | 2 | 355.6 | 3.6 | 67.0 | 2.1 |
| −6 2 4 | 1.4343 | 64.97 | 2 | 324.2 | 2.9 | 60.0 | 1.7 |
| 6 0 −3 | 1.4331 | 65.03 | 2 | 105.5 | 0.3 | 182.1 | 15.5 |
| 0 2 −8 | 1.4326 | 65.06 | 2 | 396.0 | 4.3 | 90.9 | 3.9 |
| −5 6 1 | 1.4235 | 65.52 | 2 | 171.4 | 0.8 | 204.9 | 19.4 |
| 5 2 0 | 1.4232 | 65.54 | 2 | 236.4 | 1.5 | 101.4 | 4.7 |
| 5 −3 5 | 1.4177 | 65.82 | 2 | 202.6 | 1.1 | 196.5 | 17.7 |
| 1 6 −2 | 1.4045 | 66.52 | 2 | 377.8 | 3.7 | 199.9 | 18.1 |
| 0 3 6 | 1.4035 | 66.58 | 2 | 402.1 | 4.2 | 266.4 | 32.0 |
| −5 1 6 | 1.4026 | 66.62 | 2 | 252.2 | 1.7 | 101.5 | 4.7 |
| 0 4 5 | 1.3872 | 67.46 | 2 | 359.6 | 3.3 | 166.2 | 12.3 |
| 1 3 −8 | 1.3785 | 67.95 | 2 | 300.6 | 2.3 | 176.7 | 13.7 |
| 0 2 7 | 1.3773 | 68.01 | 2 | 292.4 | 2.1 | 115.6 | 5.9 |
| 1 −7 2 | 1.3648 | 68.72 | 2 | 81.9 | 0.2 | 81.9 | 2.9 |

### Limits

Texture, absorption, anomalous scattering and diffuse scattering are left out. No thermal factors or expansion could be calculated for S1464, since too many of its interpolated phonons in the learned potential are imaginary.

## Optical properties of KRbNb3TlO9 in polymorph S1464

It is one ordered structure, in space group P1.

#### Set-up

The cell has 60 atoms, and these vectors in Å, which fix the axes x, y and z and all fractional coordinates: a₁ = (9.5696, 0.0071, 0.0021); a₂ = (-3.8713, 9.0933, 0.0108); a₃ = (-0.8332, -3.0301, 11.0704). The ground state is that of r²SCAN+rVV10 in VASP, at 600 eV on a 3×3×2 mesh, with 504 valence electrons.

```
       N       E                     dE             d eps       ncg     rms          rms(c)
DAV:   1    -0.994585336446E+03   -0.99459E+03   -0.70274E+01  9730   0.249E+01    0.500E+01
DAV:   2    -0.982550070919E+03    0.12035E+02   -0.44629E+01 10480   0.286E+01    0.140E+01
DAV:   3    -0.982837547728E+03   -0.28748E+00   -0.52330E+00 10980   0.922E+00    0.159E+01
DAV:   4    -0.982811853046E+03    0.25695E-01   -0.72505E-01 11680   0.321E+00    0.730E+00
DAV:   5    -0.982799066221E+03    0.12787E-01   -0.11467E-01 11620   0.163E+00    0.218E+00
DAV:   6    -0.982799534321E+03   -0.46810E-03   -0.27501E-02 11140   0.109E+00    0.107E+00
DAV:   7    -0.982798214355E+03    0.13200E-02   -0.92287E-03 10720   0.395E-01    0.103E+00
DAV:   8    -0.982798119724E+03    0.94631E-04   -0.33232E-03 12000   0.254E-01    0.747E-01
DAV:   9    -0.982798207464E+03   -0.87740E-04   -0.84147E-04 11590   0.108E-01    0.624E-01
DAV:  10    -0.982798160079E+03    0.47385E-04   -0.40916E-04 11130   0.845E-02    0.117E-01
DAV:  11    -0.982798155791E+03    0.42877E-05   -0.72761E-05  6270   0.605E-02
   1 F= -.98279816E+03 E0= -.98279816E+03  d E =-.290793E-84
```

Its density was then held while many empty bands were found on other meshes. ε₂ is the sum of the squared dipoles of all the vertical transitions at each energy, broadened by Gaussians of 0.1 eV, since tetrahedra need too much memory in so large a cell. This treats electrons and holes as independent, so it has no excitons, no local fields and no transitions that need a phonon. These are the optical run's main settings.

```
ENCUT = 600
NBANDS = 523
ISMEAR = 0
SIGMA = 0.1
METAGGA = R2SCAN
LUSE_VDW = True
BPARAM = 11.95
CPARAM = 0.0093
ICHARG = 11
LOPTICS = True
OMEGAMAX = 120
NEDOS = 12001
CSHIFT = 1e-06
```

#### Convergence

On the 2×2×1 mesh VASP's real part begins with the static tensor:

```
  frequency dependent      REAL DIELECTRIC FUNCTION (independent particle, no local field effects) density-density
     E(ev)        X           Y           Z
    0.000000    4.520120    4.423719    4.549341
```

On the 3×3×2 mesh VASP's real part begins with the static tensor:

```
  frequency dependent      REAL DIELECTRIC FUNCTION (independent particle, no local field effects) density-density
     E(ev)        X           Y           Z
    0.000000    4.521383    4.423734    4.537988
```

| Mesh | Distinct points | Bands | Complete to (eV) | Least direct gap (eV) | ε₁(0) along x | Along y | Along z | Mean |
| --- | --- | --- | --- | --- | --- | --- | --- | --- |
| 2×2×1 | 4 | 540 | 23.51 | 3.173 | 4.520 | 4.423 | 4.549 | 4.497 |
| 3×3×2 | 10 | 540 | 23.37 | 3.175 | 4.521 | 4.423 | 4.538 | 4.494 |

A run is complete up to its top band's lowest level, measured from the valence top. VASP rounds the number of bands up to suit its processors, so two meshes can have unlike numbers. The finer mesh is the one used from here on. As a check, the static limit was also summed directly from the dipoles at the mesh's points, as ε = 1 + (8π e²/V) Σ w r²/ΔE, where r² is the squared dipole as a mean over x, y and z, with e² = 14.400 eV Å, V = 964.00 Å³ and w each point's weight with its spins. That gives 4.494, against 4.494 from VASP. Up to 21 eV, where both runs are complete, this sum is 4.270 on the coarser mesh and 4.267 on the finer. The table shows how this sum and the oscillator strengths build up with the transitions' energy.

| Up to (eV) | ε₁(0) so far | Electrons' worth of strength |
| --- | --- | --- |
| 4 | 1.085 | 0.85 |
| 5 | 1.704 | 10.01 |
| 6 | 2.387 | 24.23 |
| 7 | 2.809 | 36.53 |
| 8 | 3.061 | 46.41 |
| 9 | 3.336 | 60.34 |
| 10 | 3.569 | 74.94 |
| 11 | 3.731 | 87.34 |
| 12 | 3.832 | 96.64 |
| 14 | 3.954 | 110.98 |
| 16 | 4.047 | 125.42 |
| 18 | 4.135 | 143.29 |
| 20 | 4.220 | 164.95 |
| 22 | 4.312 | 193.22 |
| 24 | 4.382 | 219.03 |
| 26 | 4.413 | 232.10 |
| 28 | 4.428 | 239.62 |
| 30 | 4.434 | 243.71 |
| all | 4.494 | 301.40 |

A complete set of bands would give about the cell's 504 electrons, so 203 are missing, all in transitions above 23.37 eV. One electron's strength at the energy ΔE adds (4π e² ħ²/mV)/ΔE² = 1.43 eV²/ΔE² to the static permittivity. So the permittivity here is too low, by at most 203 × 1.43/23.37² = 0.53, and by less as far as those transitions lie higher.

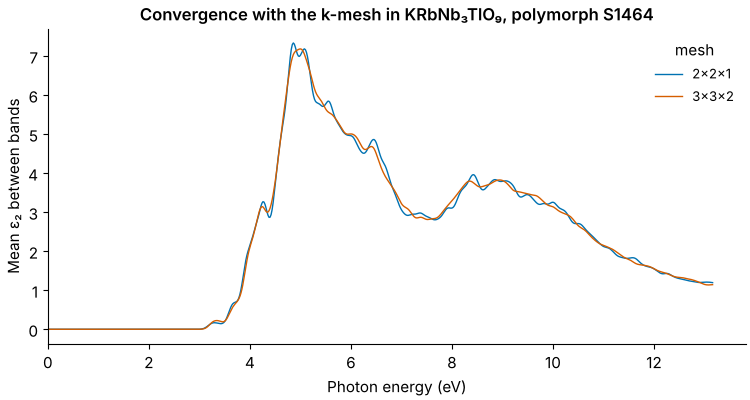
The mean ε₂ of transitions between bands on each k-mesh, as calculated, with no shift and no further smoothing.

#### The gap

The band edges were sought on the finer mesh and in a further run at the held density, at Γ and at the band edges' own points. These are VASP's levels in eV round the gap, where the edges and the least direct gap lie.

```
 k-point     2 :      -0.3333    0.3333    0.5000
  band No.  band energies     occupation
    251       2.5680      2.00000
    252       2.7090      2.00000
    253       5.9445      0.00000
    254       5.9617      0.00000
 k-point     1 :       0.0000    0.3333    0.0000
  band No.  band energies     occupation
    251       2.5990      2.00000
    252       2.6884      2.00000
    253       5.8635      0.00000
    254       5.9211      0.00000
```

So r²SCAN+rVV10 has the valence top at (-0.333, 0.333, 0.5) and the conduction bottom at (0, 0.333, 0), and its gap is 5.8635 − 2.7090 = 3.155 eV. The least direct gap is 3.175 eV, at (0, 0.333, 0).

A semilocal functional tends to make gaps too narrow, so the levels were calculated again in the hybrid HSE06. A gap needs fewer k-points than a spectrum does. It was run at 500 eV on a 2×2×1 mesh, with the band edges' own points added at no weight where the mesh lacks them. r²SCAN was run first with the same settings and no rVV10, to give the starting orbitals and a gap to compare with.

```
 k-point     5 :      -0.3333    0.3333    0.5000
  band No.  band energies     occupation
    251       2.5893      2.00000
    252       2.7301      2.00000
    253       5.9716      0.00000
    254       5.9880      0.00000
 k-point     3 :       0.0000    0.5000    0.0000
  band No.  band energies     occupation
    251       2.6309      2.00000
    252       2.7112      2.00000
    253       5.8900      0.00000
    254       5.9514      0.00000
```

Its gap is 5.8900 − 2.7301 = 3.160 eV, and its least direct gap among these few points 3.179 eV. The hybrid then took these settings and cycles.

```
ENCUT = 500
NBANDS = 300
GGA = PE
LHFCALC = True
HFSCREEN = 0.20787
PRECFOCK = Fast
```

```
       N       E                     dE             d eps       ncg     rms          rms(c)
DAV:   1    -0.592995021602E+03   -0.59300E+03   -0.14582E+01  4920   0.120E+01    0.445E+01
DAV:   2    -0.593127864524E+03   -0.13284E+00   -0.83202E-01  6140   0.347E+00    0.334E+01
DAV:   3    -0.593104664630E+03    0.23200E-01   -0.10427E-01  6920   0.124E+00    0.238E+01
DAV:   4    -0.593101465831E+03    0.31988E-02   -0.31783E-02  6220   0.601E-01    0.163E+01
DAV:   5    -0.593102429446E+03   -0.96362E-03   -0.96888E-03  4520   0.388E-01    0.116E+01
DAV:   6    -0.593103755114E+03   -0.13257E-02   -0.53600E-03  3760   0.279E-01    0.818E+00
DAV:   7    -0.593105202812E+03   -0.14477E-02   -0.47488E-03  3260   0.256E-01    0.574E+00
DAV:   8    -0.593106240025E+03   -0.10372E-02   -0.16097E-03  2520   0.207E-01    0.423E+00
DAV:   9    -0.593106900532E+03   -0.66051E-03   -0.13737E-03  2260   0.201E-01    0.310E+00
DAV:  10    -0.593107420471E+03   -0.51994E-03   -0.19696E-03  2340   0.185E-01
   1 F= -.59310742E+03 E0= -.59310742E+03  d E =-.182462E-34
```

These are its levels at every point that was run.

```
 k-point     1 :       0.0000    0.0000    0.0000
  band No.  band energies     occupation
    251       2.1128      2.00000
    252       2.2295      2.00000
    253       6.2154      0.00000
    254       6.2324      0.00000
 k-point     2 :       0.5000    0.0000    0.0000
  band No.  band energies     occupation
    251       2.1464      2.00000
    252       2.2208      2.00000
    253       6.2777      0.00000
    254       6.3297      0.00000
 k-point     3 :       0.0000    0.5000    0.0000
  band No.  band energies     occupation
    251       2.1803      2.00000
    252       2.2248      2.00000
    253       6.1898      0.00000
    254       6.2741      0.00000
 k-point     4 :       0.5000    0.5000    0.0000
  band No.  band energies     occupation
    251       2.1111      2.00000
    252       2.2697      2.00000
    253       6.3006      0.00000
    254       6.3452      0.00000
 k-point     5 :      -0.3333    0.3333    0.5000
  band No.  band energies     occupation
    251       2.1131      2.00000
    252       2.2647      2.00000
    253       6.2874      0.00000
    254       6.3038      0.00000
 k-point     6 :       0.0000    0.3333    0.0000
  band No.  band energies     occupation
    251       2.1563      2.00000
    252       2.2357      2.00000
    253       6.1920      0.00000
    254       6.2693      0.00000
```

The valence top lies at (0.5, 0.5, 0) and the conduction bottom at (0, 0.5, 0), so the gap is 6.1898 − 2.2697 = 3.920 eV. Among these points the least direct gap is 3.956 eV, at (0, 0.333, 0). At the same settings the hybrid thus changes the gap by +0.760 eV. Those settings, with no rVV10, a lower cutoff and fewer points, take the gap from r²SCAN+rVV10's 3.155 to 3.160 eV, which no error bar here covers. Against the gap of the spectrum's own bands, HSE06's lies 3.9201 − 3.1545 = 0.7656 eV higher. Moving all their empty levels up by that puts their least direct gap at 3.175 + 0.766 = 3.94 eV.

For an error bar both were run again on a 1×1×1 mesh. First r²SCAN, then HSE06:

```
 k-point     2 :      -0.3333    0.3333    0.5000
  band No.  band energies     occupation
    251       2.5893      2.00000
    252       2.7317      2.00000
    253       5.9705      0.00000
    254       5.9891      0.00000
 k-point     3 :       0.0000    0.3333    0.0000
  band No.  band energies     occupation
    251       2.6186      2.00000
    252       2.7116      2.00000
    253       5.8906      0.00000
    254       5.9485      0.00000
```

```
 k-point     2 :      -0.3333    0.3333    0.5000
  band No.  band energies     occupation
    251       2.1128      2.00000
    252       2.2681      2.00000
    253       6.2856      0.00000
    254       6.3041      0.00000
 k-point     3 :       0.0000    0.3333    0.0000
  band No.  band energies     occupation
    251       2.1527      2.00000
    252       2.2321      2.00000
    253       6.1973      0.00000
    254       6.2751      0.00000
```

Here the gaps are 5.8906 − 2.7317 = 3.159 eV and 6.1973 − 2.2681 = 3.929 eV, so the hybrid's change is +0.770 eV. HSE06's gaps on the two meshes differ by |3.9201 − 3.9292| = 0.0091 eV.

Heavy atoms' orbitals make up part of the band edges, so r²SCAN was also run with spinors and spin–orbit coupling, self-consistently on a 2×2×1 mesh with the band edges' own points added. These are the edges without the coupling, and then with it, where each level holds one electron.

```
 k-point     5 :      -0.3333    0.3333    0.5000
  band No.  band energies     occupation
    251       2.3816      2.00000
    252       2.5226      2.00000
    253       5.7641      0.00000
    254       5.7805      0.00000
 k-point     3 :       0.0000    0.5000    0.0000
  band No.  band energies     occupation
    251       2.4232      2.00000
    252       2.5037      2.00000
    253       5.6824      0.00000
    254       5.7438      0.00000
```

```
 k-point     5 :      -0.3333    0.3333    0.5000
  band No.  band energies     occupation
    501       2.3760      1.00000
    502       2.3771      1.00000
    503       2.5153      1.00000
    504       2.5178      1.00000
    505       5.7469      0.00000
    506       5.7499      0.00000
    507       5.7642      0.00000
    508       5.7694      0.00000
 k-point     6 :       0.0000    0.3333    0.0000
  band No.  band energies     occupation
    501       2.4056      1.00000
    502       2.4086      1.00000
    503       2.4952      1.00000
    504       2.4980      1.00000
    505       5.6661      0.00000
    506       5.6698      0.00000
    507       5.7249      0.00000
    508       5.7272      0.00000
```

The gap goes from 5.6824 − 2.5226 = 3.160 eV to 5.6661 − 2.5178 = 3.148 eV, a change of -0.012 eV. Added to HSE06's gap, that gives 3.91 eV. The spectrum below leaves the coupling out.

#### Which transitions are allowed

A transition's oscillator strength along an axis is f = ΔE |r|² / (ħ²/2m), with r the dipole between its two states, read from VASP's file WAVEDER. It is added up over degenerate levels, for one spin. ħ²/2m is 3.810 eV Å². Here and below, physical constants are CODATA's. V1 is the highest filled band and C1 the lowest empty one. Here a transition counts as allowed if f reaches 0.05 along some axis, as forbidden if it stays under 0.001, and as weak in between. These are the lowest at the points of the further run, among those from at most the 11 highest filled bands to at most the 7 lowest empty ones, with r²SCAN+rVV10's own energies.

At (0, 0.333, 0):

| ΔE (eV) | From | To | r² along x, y, z (Å²) | f along x | f along y | f along z | Kind |
| --- | --- | --- | --- | --- | --- | --- | --- |
| 3.175 | V1 (O p 70% and Tl s 22%) | C1 (Nb d 83% and O p 12%) | 0.0182, 0.0039, 0.0249 | 0.0152 | 0.0032 | 0.0208 | weak |
| 3.233 | V1 (O p 70% and Tl s 22%) | C2 (Nb d 85% and O p 11%) | 0.0127, 0.0051, 0.0006 | 0.0108 | 0.0043 | 0.0005 | weak |
| 3.243 | V1 (O p 70% and Tl s 22%) | C3 (Nb d 85% and O p 11%) | 0.0019, 0.0024, 0.0014 | 0.0016 | 0.0020 | 0.0012 | weak |
| 3.264 | V2 (O p 69% and Tl s 24%) | C1 (Nb d 83% and O p 12%) | 0.0024, 0.0086, 0.0098 | 0.0020 | 0.0074 | 0.0084 | weak |
| 3.322 | V2 (O p 69% and Tl s 24%) | C2 (Nb d 85% and O p 11%) | 0.0037, 0.0030, 0.0031 | 0.0032 | 0.0026 | 0.0027 | weak |
| 3.332 | V2 (O p 69% and Tl s 24%) | C3 (Nb d 85% and O p 11%) | 0.0011, 0.0024, 0.0068 | 0.0010 | 0.0021 | 0.0060 | weak |
| 3.462 | V3 (O p 71% and Tl s 21%) | C1 (Nb d 83% and O p 12%) | 0.0014, 0.0026, 0.0070 | 0.0013 | 0.0023 | 0.0063 | weak |
| 3.520 | V3 (O p 71% and Tl s 21%) | C2 (Nb d 85% and O p 11%) | 0.0008, 0.0065, 0.0015 | 0.0008 | 0.0060 | 0.0014 | weak |
| 3.530 | V3 (O p 71% and Tl s 21%) | C3 (Nb d 85% and O p 11%) | 0.0018, 0.0026, 0.0015 | 0.0016 | 0.0024 | 0.0014 | weak |
| 3.549 | V4 (O p 88%) | C1 (Nb d 83% and O p 12%) | 0.0068, 0.0014, 0.0046 | 0.0063 | 0.0013 | 0.0043 | weak |
| 3.607 | V4 (O p 88%) | C2 (Nb d 85% and O p 11%) | 0.0069, 0.0050, 0.0023 | 0.0065 | 0.0048 | 0.0022 | weak |
| 3.617 | V4 (O p 88%) | C3 (Nb d 85% and O p 11%) | 0.0171, 0.0030, 0.0126 | 0.0162 | 0.0029 | 0.0120 | weak |

At (-0.333, 0.333, 0.5):

| ΔE (eV) | From | To | r² along x, y, z (Å²) | f along x | f along y | f along z | Kind |
| --- | --- | --- | --- | --- | --- | --- | --- |
| 3.235 | V1 (O p 69% and Tl s 23%) | C1 (Nb d 84% and O p 11%) | 0.0239, 0.0026, 0.0154 | 0.0203 | 0.0022 | 0.0131 | weak |
| 3.253 | V1 (O p 69% and Tl s 23%) | C2 (Nb d 83% and O p 12%) | 0.0023, 0.0007, 0.0151 | 0.0020 | 0.0006 | 0.0129 | weak |
| 3.268 | V1 (O p 69% and Tl s 23%) | C3 (Nb d 82% and O p 13%) | 0.0056, 0.0010, 0.0027 | 0.0048 | 0.0009 | 0.0023 | weak |
| 3.376 | V2 (O p 72% and Tl s 21%) | C1 (Nb d 84% and O p 11%) | 0.0696, 0.0158, 0.0059 | 0.0617 | 0.0140 | 0.0052 | allowed |
| 3.394 | V2 (O p 72% and Tl s 21%) | C2 (Nb d 83% and O p 12%) | 0.0185, 0.0013, 0.0022 | 0.0164 | 0.0011 | 0.0020 | weak |
| 3.409 | V2 (O p 72% and Tl s 21%) | C3 (Nb d 82% and O p 13%) | 0.0000, 0.0009, 0.0008 | 0.0000 | 0.0008 | 0.0007 | forbidden |
| 3.507 | V3 (O p 74% and Tl s 18%) | C1 (Nb d 84% and O p 11%) | 0.0297, 0.0035, 0.0004 | 0.0273 | 0.0032 | 0.0004 | weak |
| 3.524 | V3 (O p 74% and Tl s 18%) | C2 (Nb d 83% and O p 12%) | 0.0010, 0.0006, 0.0023 | 0.0009 | 0.0006 | 0.0021 | weak |
| 3.539 | V3 (O p 74% and Tl s 18%) | C3 (Nb d 82% and O p 13%) | 0.0128, 0.0020, 0.0031 | 0.0118 | 0.0019 | 0.0029 | weak |
| 3.609 | V1 (O p 69% and Tl s 23%) | C4 (Nb d 80% and O p 14%) | 0.0120, 0.0064, 0.0048 | 0.0114 | 0.0060 | 0.0045 | weak |
| 3.615 | V4 (O p 83% and Tl s 11%) | C1 (Nb d 84% and O p 11%) | 0.0639, 0.0041, 0.0026 | 0.0607 | 0.0039 | 0.0025 | allowed |
| 3.632 | V4 (O p 83% and Tl s 11%) | C2 (Nb d 83% and O p 12%) | 0.0014, 0.0018, 0.0003 | 0.0013 | 0.0017 | 0.0003 | weak |

At Γ:

| ΔE (eV) | From | To | r² along x, y, z (Å²) | f along x | f along y | f along z | Kind |
| --- | --- | --- | --- | --- | --- | --- | --- |
| 3.216 | V1 (O p 66% and Tl s 26%) | C1 (Nb d 84% and O p 12%) | 0.0028, 0.0088, 0.0009 | 0.0024 | 0.0074 | 0.0008 | weak |
| 3.233 | V1 (O p 66% and Tl s 26%) | C2 (Nb d 84% and O p 12%) | 0.0737, 0.0000, 0.0038 | 0.0625 | 0.0000 | 0.0032 | allowed |
| 3.260 | V1 (O p 66% and Tl s 26%) | C3 (Nb d 85% and O p 11%) | 0.0002, 0.0011, 0.0001 | 0.0002 | 0.0010 | 0.0001 | forbidden |
| 3.318 | V2 (O p 69% and Tl s 23%) | C1 (Nb d 84% and O p 12%) | 0.0007, 0.0001, 0.0023 | 0.0006 | 0.0001 | 0.0020 | weak |
| 3.335 | V2 (O p 69% and Tl s 23%) | C2 (Nb d 84% and O p 12%) | 0.0048, 0.0003, 0.0006 | 0.0042 | 0.0003 | 0.0006 | weak |
| 3.362 | V2 (O p 69% and Tl s 23%) | C3 (Nb d 85% and O p 11%) | 0.0019, 0.0002, 0.0037 | 0.0017 | 0.0001 | 0.0032 | weak |
| 3.431 | V3 (O p 75% and Tl s 17%) | C1 (Nb d 84% and O p 12%) | 0.0158, 0.0010, 0.0009 | 0.0143 | 0.0009 | 0.0008 | weak |
| 3.448 | V3 (O p 75% and Tl s 17%) | C2 (Nb d 84% and O p 12%) | 0.0053, 0.0120, 0.0024 | 0.0048 | 0.0109 | 0.0022 | weak |
| 3.475 | V3 (O p 75% and Tl s 17%) | C3 (Nb d 85% and O p 11%) | 0.0034, 0.0009, 0.0022 | 0.0031 | 0.0008 | 0.0020 | weak |
| 3.576 | V4 (O p 98%) | C1 (Nb d 84% and O p 12%) | 0.0021, 0.0000, 0.0002 | 0.0019 | 0.0000 | 0.0002 | weak |
| 3.593 | V4 (O p 98%) | C2 (Nb d 84% and O p 12%) | 0.0000, 0.0002, 0.0007 | 0.0000 | 0.0002 | 0.0006 | forbidden |
| 3.616 | V5 (O p 89%) | C1 (Nb d 84% and O p 12%) | 0.0009, 0.0002, 0.0004 | 0.0008 | 0.0002 | 0.0004 | forbidden |

The lowest transition, at (0, 0.333, 0), goes from O p 70% and Tl s 22% to Nb d 83% and O p 12%. It is weak, with f = 0.021 along z. The lowest allowed one at the points listed lies 0.058 eV higher, at Γ.

#### The spectrum

These are rows of VASP's imaginary part, every 0.1 eV and then every 0.5, on the 3×3×2 mesh, from just under the gap, before any shift.

```
  frequency dependent IMAGINARY DIELECTRIC FUNCTION (independent particle, no local field effects) density-density
     E(ev)      X         Y         Z
    2.900000    0.000009    0.000002    0.000010
    3.000000    0.001126    0.000257    0.001032
    3.100000    0.030553    0.007602    0.019507
    3.200000    0.195167    0.054359    0.093830
    3.300000    0.379670    0.109272    0.146802
    3.400000    0.376615    0.111445    0.134493
    3.500000    0.334836    0.128978    0.151373
    3.600000    0.655764    0.231980    0.376344
    3.700000    0.947938    0.357454    0.609439
    3.800000    1.295443    0.555696    0.651582
    3.900000    2.468959    0.953886    0.901185
    4.000000    3.531529    1.279576    1.459138
    4.100000    3.870531    1.626919    2.192507
    4.200000    3.900674    2.105168    3.217360
    4.300000    3.824868    2.109224    3.238146
    4.400000    3.542742    2.381697    3.376785
    4.500000    3.601652    3.134592    4.617348
    4.600000    4.254064    4.190082    5.955205
    4.700000    5.329685    5.469862    6.562754
    4.800000    6.257880    6.718833    7.186763
    4.900000    6.229275    7.267383    7.910255
    5.000000    6.223988    7.198534    8.120293
    5.100000    6.411851    6.995393    7.583337
    5.200000    6.476227    6.397351    6.798646
    5.300000    6.171813    5.948950    6.072449
    5.400000    6.107897    5.565176    5.976710
    5.500000    5.874042    5.168560    5.884635
    5.600000    5.574185    5.129409    5.848248
    5.700000    5.529260    5.079236    5.582028
    5.800000    5.447106    5.024265    5.136206
    5.900000    5.138285    5.003100    4.870781
    6.000000    5.010441    5.071924    4.916818
    6.100000    4.857517    5.017040    4.937658
    6.200000    4.533363    5.026761    4.586565
    6.300000    4.524122    4.978233    4.311875
    6.400000    4.800073    4.945284    4.268567
    6.500000    4.605333    4.835803    4.069455
    6.600000    4.069328    4.581756    3.794522
    6.700000    3.632975    4.336645    3.654712
    6.800000    3.323653    4.220369    3.488264
    6.900000    3.009365    3.982780    3.421191
    7.000000    2.712723    3.628445    3.340652
    7.100000    2.581291    3.526692    3.217568
    7.200000    2.423100    3.427478    3.052403
    7.300000    2.294230    3.243066    2.995322
    7.400000    2.346268    3.161127    3.090181
    7.500000    2.424576    2.944508    3.085815
    7.600000    2.462497    2.893113    3.136746
    7.700000    2.645784    2.862637    3.048890
    7.800000    2.946574    2.866472    3.140813
    7.900000    3.221131    2.799456    3.394112
    8.000000    3.522940    2.809843    3.550441
    8.100000    3.747091    2.989704    3.637657
    8.200000    4.008439    3.067627    3.773099
    8.300000    4.310681    3.104894    3.865841
    8.400000    4.361973    3.198461    3.776228
    8.500000    4.172808    3.244620    3.648104
    8.600000    4.029278    3.315959    3.633044
    8.700000    3.994659    3.360326    3.704056
    8.800000    4.096113    3.494501    3.682612
    8.900000    4.067523    3.699167    3.697199
    9.000000    3.903827    3.830396    3.696562
    9.100000    3.756967    3.811614    3.579964
    9.200000    3.452124    3.800849    3.468767
    9.300000    3.278888    3.910018    3.393024
    9.400000    3.166761    3.944243    3.392192
    9.500000    3.160844    3.958203    3.304232
    9.600000    3.121830    3.903818    3.320392
    9.700000    3.039333    3.898459    3.265530
    9.800000    2.901927    3.838215    3.108275
    9.900000    2.854542    3.761687    2.922147
   10.000000    2.729425    3.762407    2.911313
   10.100000    2.545848    3.695933    2.915457
   10.200000    2.474171    3.604980    2.843556
   10.300000    2.404279    3.482862    2.866099
   10.400000    2.328335    3.265759    2.853794
   10.500000    2.289012    3.067178    2.633362
   10.600000    2.227919    2.900541    2.563541
   10.700000    2.133610    2.714098    2.488308
   10.800000    2.084212    2.583667    2.277539
   10.900000    2.059449    2.465634    2.115240
   11.000000    2.036405    2.358483    2.063802
   11.100000    2.015014    2.248245    2.015819
   11.200000    1.960161    2.156026    1.979295
   11.300000    1.859200    2.043121    1.921798
   11.400000    1.727896    1.961131    1.869911
   11.500000    1.634407    1.915207    1.817550
   11.600000    1.524822    1.839648    1.765181
   11.700000    1.447276    1.780089    1.747859
   11.800000    1.447200    1.799380    1.675048
   11.900000    1.449327    1.778138    1.609628
   12.000000    1.402068    1.685234    1.555297
   12.100000    1.365761    1.603187    1.497339
   12.200000    1.356040    1.566855    1.433255
   12.300000    1.345881    1.481446    1.383937
   12.400000    1.302918    1.403260    1.339089
   12.500000    1.288190    1.370591    1.327678
   12.600000    1.270678    1.346857    1.316209
   12.700000    1.235938    1.319983    1.293672
   12.800000    1.200075    1.273004    1.282646
   12.900000    1.158141    1.220787    1.220341
   13.000000    1.100659    1.167880    1.174645
   13.100000    1.121465    1.132979    1.158859
   13.500000    1.262289    1.123009    1.159921
   14.000000    1.225203    1.107832    1.171577
   14.500000    1.291647    1.109767    1.126676
   15.000000    1.133893    0.998581    1.035947
   15.500000    1.053390    0.968564    1.058790
   16.000000    1.163881    0.972852    1.076136
   16.500000    1.236512    1.030192    1.063801
   17.000000    1.158230    1.076476    1.115972
   17.500000    1.340016    1.210154    1.366476
   18.000000    1.353692    1.229867    1.305223
   18.500000    1.236286    1.227441    1.254921
   19.000000    1.296083    1.205486    1.323521
   19.500000    1.286368    1.223045    1.288823
   20.000000    1.404944    1.312429    1.307196
   20.500000    1.539294    1.423826    1.483895
   21.000000    1.551877    1.584067    1.579338
   21.500000    1.619684    1.638099    1.517099
   22.000000    1.493729    1.464310    1.410571
   22.500000    1.390756    1.380074    1.382124
   23.000000    1.271427    1.315599    1.369379
```

Every transition under 30 eV was moved up by the 0.766 eV that brings the gap to HSE06's, with its dipole kept, and ε₁ was found again. That takes the mean static permittivity from 4.49 to 4.16, with principal values from 4.08 to 4.22.

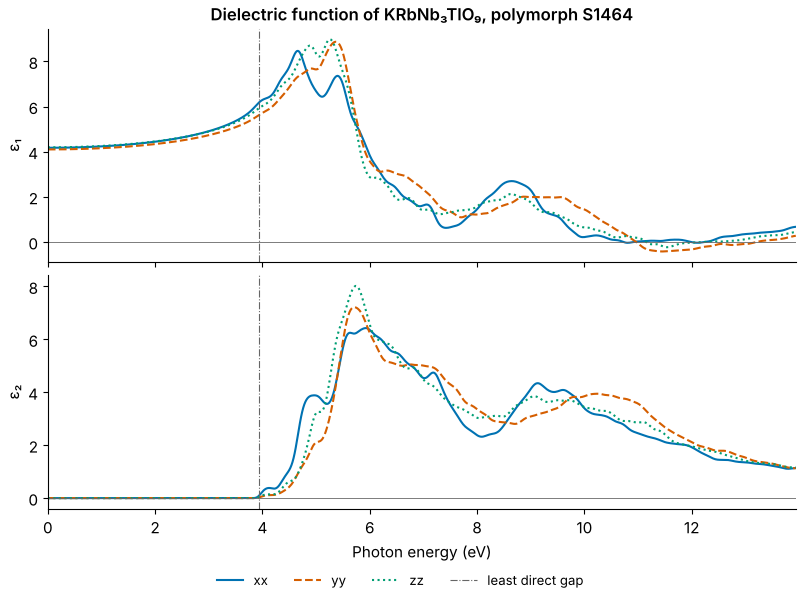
The real (top) and imaginary (bottom) diagonal parts of the dielectric tensor from independent transitions in r²SCAN+rVV10, moved up by 0.77 eV to HSE06's gap, smoothed by 0.05 eV.

The table gives the tensor that results, in the axes above, each value as a mean over 0.02 eV. The complex index is n + ik = √ε, the absorption coefficient is α = 4πk/λ, and the reflectance face on is |(√ε − 1)/(√ε + 1)|². In the table n, k and α are those of the mean of the tensor's diagonal, and R is the mean over its three principal polarisations.

| Energy (eV) | ε₁ xx | ε₁ yy | ε₁ zz | ε₁ xy | ε₁ xz | ε₁ yz | ε₂ xx | ε₂ yy | ε₂ zz | ε₂ xy | ε₂ xz | ε₂ yz | n | k | α (1/µm) | R (%) |
| --- | --- | --- | --- | --- | --- | --- | --- | --- | --- | --- | --- | --- | --- | --- | --- | --- |
| 0.0 | 4.17 | 4.10 | 4.19 | 0.00 | -0.02 | 0.05 | 0.00 | 0.00 | 0.00 | 0.00 | 0.00 | 0.00 | 2.039 | 0.000 | 0.00 | 11.7 |
| 0.5 | 4.19 | 4.11 | 4.21 | 0.00 | -0.02 | 0.05 | 0.00 | 0.00 | 0.00 | 0.00 | 0.00 | 0.00 | 2.042 | 0.000 | 0.00 | 11.7 |
| 1.0 | 4.23 | 4.15 | 4.25 | 0.00 | -0.02 | 0.05 | 0.00 | 0.00 | 0.00 | 0.00 | 0.00 | 0.00 | 2.053 | 0.000 | 0.00 | 11.9 |
| 1.5 | 4.32 | 4.23 | 4.33 | 0.01 | -0.03 | 0.05 | 0.00 | 0.00 | 0.00 | 0.00 | 0.00 | 0.00 | 2.072 | 0.000 | 0.00 | 12.2 |
| 2.0 | 4.44 | 4.34 | 4.45 | 0.01 | -0.03 | 0.06 | 0.00 | 0.00 | 0.00 | 0.00 | 0.00 | 0.00 | 2.100 | 0.000 | 0.00 | 12.6 |
| 2.5 | 4.63 | 4.50 | 4.63 | 0.02 | -0.04 | 0.07 | 0.00 | 0.00 | 0.00 | 0.00 | 0.00 | 0.00 | 2.141 | 0.000 | 0.00 | 13.2 |
| 3.0 | 4.91 | 4.73 | 4.89 | 0.04 | -0.06 | 0.08 | 0.00 | 0.00 | 0.00 | 0.00 | 0.00 | 0.00 | 2.201 | 0.000 | 0.00 | 14.1 |
| 3.1 | 4.98 | 4.79 | 4.96 | 0.04 | -0.07 | 0.09 | 0.00 | 0.00 | 0.00 | 0.00 | 0.00 | 0.00 | 2.216 | 0.000 | 0.00 | 14.3 |
| 3.2 | 5.06 | 4.85 | 5.03 | 0.05 | -0.07 | 0.09 | 0.00 | 0.00 | 0.00 | 0.00 | 0.00 | 0.00 | 2.232 | 0.000 | 0.00 | 14.5 |
| 3.3 | 5.15 | 4.92 | 5.11 | 0.05 | -0.08 | 0.10 | 0.00 | 0.00 | 0.00 | 0.00 | 0.00 | 0.00 | 2.249 | 0.000 | 0.00 | 14.8 |
| 3.4 | 5.25 | 5.00 | 5.20 | 0.06 | -0.09 | 0.10 | 0.00 | 0.00 | 0.00 | 0.00 | 0.00 | 0.00 | 2.269 | 0.000 | 0.00 | 15.1 |
| 3.5 | 5.36 | 5.08 | 5.30 | 0.07 | -0.10 | 0.11 | 0.00 | 0.00 | 0.00 | 0.00 | 0.00 | 0.00 | 2.290 | 0.000 | 0.00 | 15.4 |
| 3.6 | 5.49 | 5.18 | 5.41 | 0.08 | -0.11 | 0.12 | 0.00 | 0.00 | 0.00 | 0.00 | 0.00 | 0.00 | 2.314 | 0.000 | 0.00 | 15.7 |
| 3.7 | 5.64 | 5.29 | 5.53 | 0.10 | -0.13 | 0.12 | 0.00 | 0.00 | 0.00 | 0.00 | 0.00 | 0.00 | 2.342 | 0.000 | 0.00 | 16.1 |
| 3.8 | 5.83 | 5.41 | 5.68 | 0.12 | -0.16 | 0.13 | 0.00 | 0.00 | 0.00 | 0.00 | 0.00 | 0.00 | 2.376 | 0.000 | 0.00 | 16.6 |
| 3.9 | 6.10 | 5.57 | 5.87 | 0.15 | -0.21 | 0.14 | 0.00 | 0.00 | 0.00 | 0.00 | 0.00 | 0.00 | 2.418 | 0.000 | 0.00 | 17.2 |
| 4.0 | 6.31 | 5.72 | 6.03 | 0.18 | -0.21 | 0.17 | 0.27 | 0.08 | 0.12 | 0.05 | -0.10 | -0.01 | 2.454 | 0.032 | 1.30 | 17.7 |
| 4.1 | 6.38 | 5.84 | 6.16 | 0.18 | -0.17 | 0.19 | 0.40 | 0.12 | 0.15 | 0.12 | -0.13 | -0.01 | 2.476 | 0.045 | 1.87 | 18.0 |
| 4.2 | 6.55 | 6.02 | 6.39 | 0.13 | -0.15 | 0.23 | 0.35 | 0.11 | 0.13 | 0.12 | -0.11 | 0.00 | 2.514 | 0.039 | 1.66 | 18.6 |
| 4.3 | 7.02 | 6.28 | 6.76 | 0.15 | -0.21 | 0.27 | 0.41 | 0.15 | 0.20 | 0.11 | -0.09 | 0.02 | 2.587 | 0.049 | 2.15 | 19.6 |
| 4.4 | 7.39 | 6.55 | 7.05 | 0.15 | -0.25 | 0.29 | 0.78 | 0.27 | 0.48 | 0.13 | -0.16 | 0.07 | 2.647 | 0.096 | 4.29 | 20.4 |
| 4.5 | 7.72 | 6.85 | 7.20 | 0.18 | -0.24 | 0.28 | 1.03 | 0.41 | 0.63 | 0.11 | -0.21 | 0.08 | 2.697 | 0.128 | 5.83 | 21.1 |
| 4.6 | 8.39 | 7.20 | 7.60 | 0.26 | -0.27 | 0.35 | 1.58 | 0.68 | 0.70 | 0.20 | -0.24 | 0.04 | 2.786 | 0.177 | 8.23 | 22.4 |
| 4.7 | 8.50 | 7.39 | 8.14 | 0.14 | -0.27 | 0.50 | 2.94 | 1.10 | 1.08 | 0.32 | -0.34 | 0.10 | 2.846 | 0.300 | 14.28 | 23.6 |
| 4.8 | 7.70 | 7.53 | 8.53 | 0.04 | -0.21 | 0.65 | 3.71 | 1.37 | 1.68 | 0.19 | -0.44 | 0.26 | 2.842 | 0.396 | 19.25 | 24.0 |
| 4.9 | 7.06 | 7.73 | 8.81 | 0.17 | -0.08 | 0.70 | 3.89 | 1.82 | 2.55 | 0.11 | -0.48 | 0.67 | 2.846 | 0.483 | 24.01 | 24.4 |
| 5.0 | 6.68 | 7.59 | 8.28 | 0.25 | -0.04 | 0.23 | 3.90 | 2.16 | 3.36 | 0.24 | -0.36 | 0.97 | 2.799 | 0.560 | 28.40 | 24.3 |
| 5.1 | 6.37 | 7.84 | 8.20 | 0.20 | -0.14 | -0.03 | 3.73 | 2.12 | 3.16 | 0.22 | -0.39 | 0.66 | 2.786 | 0.539 | 27.88 | 24.0 |
| 5.2 | 6.58 | 8.42 | 8.92 | 0.34 | -0.16 | 0.19 | 3.50 | 2.60 | 3.73 | 0.17 | -0.51 | 0.69 | 2.881 | 0.569 | 29.98 | 25.1 |
| 5.3 | 7.10 | 8.82 | 9.02 | 0.60 | -0.10 | -0.07 | 3.73 | 3.46 | 5.11 | 0.28 | -0.63 | 1.17 | 2.965 | 0.691 | 37.14 | 26.8 |
| 5.4 | 7.45 | 8.91 | 8.26 | 0.76 | -0.01 | -0.90 | 4.61 | 4.63 | 6.23 | 0.69 | -0.76 | 0.95 | 2.992 | 0.862 | 47.18 | 28.4 |
| 5.5 | 7.07 | 8.46 | 7.50 | 0.60 | 0.24 | -0.87 | 5.74 | 5.97 | 6.76 | 1.11 | -0.85 | 0.04 | 2.960 | 1.040 | 57.99 | 29.3 |
| 5.6 | 6.02 | 7.30 | 6.82 | 0.31 | 0.37 | -0.24 | 6.32 | 7.00 | 7.47 | 1.43 | -0.68 | -0.02 | 2.860 | 1.212 | 68.78 | 30.0 |
| 5.7 | 5.34 | 5.97 | 5.66 | -0.01 | 0.31 | -0.23 | 6.16 | 7.26 | 8.03 | 1.61 | -0.78 | 0.31 | 2.718 | 1.315 | 75.99 | 30.0 |
| 5.8 | 4.98 | 4.95 | 4.25 | -0.48 | 0.62 | -0.37 | 6.33 | 7.14 | 8.00 | 1.87 | -0.95 | 0.28 | 2.579 | 1.388 | 81.57 | 30.2 |
| 5.9 | 4.43 | 4.04 | 3.26 | -1.20 | 0.97 | -0.43 | 6.43 | 6.79 | 7.29 | 1.78 | -0.82 | 0.21 | 2.428 | 1.408 | 84.21 | 30.0 |
| 6.0 | 3.79 | 3.55 | 2.80 | -1.70 | 1.26 | -0.43 | 6.39 | 6.21 | 6.54 | 1.27 | -0.49 | 0.07 | 2.302 | 1.385 | 84.24 | 29.4 |
| 6.1 | 3.42 | 3.27 | 2.87 | -1.82 | 1.25 | -0.25 | 6.13 | 5.85 | 6.00 | 0.80 | -0.07 | -0.03 | 2.234 | 1.342 | 82.97 | 28.4 |
| 6.2 | 3.05 | 3.07 | 2.79 | -1.92 | 1.07 | -0.11 | 6.04 | 5.39 | 5.97 | 0.37 | 0.18 | 0.19 | 2.178 | 1.332 | 83.69 | 27.9 |
| 6.3 | 2.69 | 3.18 | 2.58 | -1.78 | 0.91 | -0.38 | 5.78 | 5.14 | 5.84 | -0.04 | 0.21 | 0.36 | 2.130 | 1.311 | 83.73 | 27.2 |
| 6.4 | 2.56 | 3.13 | 2.24 | -1.68 | 0.97 | -0.59 | 5.53 | 5.13 | 5.81 | -0.20 | 0.27 | 0.10 | 2.090 | 1.314 | 85.22 | 27.0 |
| 6.5 | 2.38 | 3.02 | 1.86 | -1.69 | 0.90 | -0.42 | 5.51 | 5.05 | 5.40 | -0.48 | 0.53 | -0.11 | 2.034 | 1.309 | 86.21 | 26.6 |
| 6.6 | 2.04 | 2.96 | 1.86 | -1.48 | 0.69 | -0.30 | 5.34 | 4.98 | 5.01 | -0.80 | 0.62 | -0.01 | 1.986 | 1.287 | 86.07 | 25.6 |
| 6.7 | 1.91 | 2.90 | 1.97 | -1.27 | 0.53 | -0.38 | 5.08 | 5.05 | 4.86 | -0.92 | 0.62 | 0.02 | 1.968 | 1.270 | 86.25 | 25.0 |
| 6.8 | 1.78 | 2.67 | 1.88 | -1.10 | 0.46 | -0.39 | 4.98 | 5.04 | 4.97 | -1.08 | 0.59 | -0.05 | 1.940 | 1.287 | 88.73 | 25.0 |
| 6.9 | 1.56 | 2.54 | 1.51 | -0.90 | 0.44 | -0.43 | 4.75 | 5.04 | 4.84 | -1.17 | 0.62 | -0.01 | 1.883 | 1.294 | 90.51 | 24.8 |
| 7.0 | 1.62 | 2.31 | 1.39 | -0.72 | 0.39 | -0.58 | 4.49 | 5.00 | 4.45 | -1.28 | 0.73 | -0.13 | 1.837 | 1.265 | 89.76 | 23.8 |
| 7.1 | 1.69 | 2.14 | 1.46 | -0.44 | 0.18 | -0.57 | 4.61 | 4.98 | 4.31 | -1.37 | 0.84 | -0.41 | 1.833 | 1.264 | 90.93 | 23.5 |
| 7.2 | 1.26 | 1.86 | 1.32 | -0.12 | -0.06 | -0.33 | 4.82 | 4.94 | 4.23 | -1.27 | 0.73 | -0.60 | 1.785 | 1.306 | 95.33 | 24.1 |
| 7.3 | 0.72 | 1.56 | 1.21 | -0.03 | -0.12 | -0.06 | 4.41 | 4.76 | 3.96 | -1.14 | 0.56 | -0.56 | 1.687 | 1.297 | 95.97 | 23.8 |
| 7.4 | 0.61 | 1.40 | 1.27 | 0.17 | -0.13 | 0.02 | 3.91 | 4.47 | 3.73 | -1.11 | 0.47 | -0.43 | 1.624 | 1.242 | 93.17 | 22.5 |
| 7.5 | 0.65 | 1.36 | 1.30 | 0.30 | -0.11 | 0.05 | 3.51 | 4.30 | 3.61 | -0.90 | 0.40 | -0.38 | 1.592 | 1.196 | 90.88 | 21.5 |
| 7.6 | 0.71 | 1.20 | 1.36 | 0.33 | -0.10 | 0.09 | 3.23 | 4.17 | 3.45 | -0.78 | 0.42 | -0.38 | 1.560 | 1.158 | 89.22 | 20.7 |
| 7.7 | 0.81 | 1.06 | 1.41 | 0.36 | -0.19 | 0.19 | 2.89 | 3.85 | 3.41 | -0.64 | 0.38 | -0.36 | 1.524 | 1.110 | 86.60 | 19.6 |
| 7.8 | 1.06 | 1.18 | 1.41 | 0.32 | -0.19 | 0.26 | 2.65 | 3.57 | 3.28 | -0.54 | 0.27 | -0.28 | 1.518 | 1.043 | 82.47 | 18.2 |
| 7.9 | 1.24 | 1.24 | 1.45 | 0.33 | -0.14 | 0.30 | 2.54 | 3.51 | 3.17 | -0.51 | 0.24 | -0.19 | 1.524 | 1.008 | 80.73 | 17.5 |
| 8.0 | 1.43 | 1.20 | 1.57 | 0.34 | -0.14 | 0.32 | 2.36 | 3.35 | 3.01 | -0.41 | 0.23 | -0.15 | 1.521 | 0.956 | 77.53 | 16.4 |
| 8.1 | 1.75 | 1.27 | 1.76 | 0.29 | -0.13 | 0.38 | 2.30 | 3.23 | 3.05 | -0.38 | 0.19 | -0.06 | 1.559 | 0.917 | 75.25 | 15.9 |
| 8.2 | 1.98 | 1.26 | 1.77 | 0.32 | -0.10 | 0.37 | 2.39 | 3.08 | 3.08 | -0.34 | 0.20 | 0.04 | 1.577 | 0.903 | 75.07 | 15.8 |
| 8.3 | 2.14 | 1.41 | 1.86 | 0.28 | -0.13 | 0.37 | 2.43 | 2.90 | 3.10 | -0.24 | 0.22 | 0.14 | 1.603 | 0.877 | 73.80 | 15.4 |
| 8.4 | 2.39 | 1.54 | 1.83 | 0.19 | -0.17 | 0.29 | 2.50 | 2.89 | 3.11 | -0.25 | 0.16 | 0.23 | 1.635 | 0.867 | 73.78 | 15.3 |
| 8.5 | 2.62 | 1.63 | 1.96 | 0.20 | -0.11 | 0.26 | 2.74 | 2.86 | 3.05 | -0.34 | 0.09 | 0.27 | 1.677 | 0.860 | 74.13 | 15.4 |
| 8.6 | 2.70 | 1.69 | 2.14 | 0.29 | -0.03 | 0.21 | 3.04 | 2.85 | 3.22 | -0.30 | 0.13 | 0.35 | 1.720 | 0.883 | 76.98 | 16.0 |
| 8.7 | 2.70 | 1.80 | 2.10 | 0.29 | -0.05 | 0.14 | 3.33 | 2.79 | 3.47 | -0.25 | 0.21 | 0.37 | 1.743 | 0.917 | 80.82 | 16.7 |
| 8.8 | 2.60 | 1.99 | 1.98 | 0.33 | -0.13 | 0.12 | 3.60 | 2.86 | 3.58 | -0.20 | 0.22 | 0.43 | 1.759 | 0.951 | 84.79 | 17.3 |
| 8.9 | 2.50 | 2.01 | 1.91 | 0.32 | -0.15 | 0.03 | 3.83 | 3.03 | 3.67 | -0.09 | 0.16 | 0.53 | 1.768 | 0.993 | 89.58 | 18.2 |
| 9.0 | 2.32 | 1.98 | 1.77 | 0.18 | -0.14 | -0.10 | 4.13 | 3.08 | 3.83 | 0.01 | 0.15 | 0.56 | 1.764 | 1.043 | 95.13 | 19.1 |
| 9.1 | 1.92 | 2.00 | 1.50 | 0.06 | -0.16 | -0.26 | 4.37 | 3.14 | 3.86 | -0.11 | 0.14 | 0.57 | 1.733 | 1.094 | 100.89 | 20.0 |
| 9.2 | 1.48 | 1.97 | 1.32 | 0.12 | -0.17 | -0.40 | 4.30 | 3.21 | 3.72 | -0.18 | 0.07 | 0.48 | 1.683 | 1.112 | 103.73 | 20.3 |
| 9.3 | 1.28 | 1.99 | 1.32 | 0.13 | -0.09 | -0.47 | 4.10 | 3.25 | 3.61 | -0.17 | 0.03 | 0.41 | 1.656 | 1.103 | 103.97 | 20.2 |
| 9.4 | 1.21 | 1.97 | 1.32 | 0.12 | -0.03 | -0.56 | 4.00 | 3.35 | 3.66 | -0.17 | 0.11 | 0.33 | 1.653 | 1.110 | 105.72 | 20.4 |
| 9.5 | 1.15 | 1.98 | 1.19 | 0.14 | -0.11 | -0.60 | 4.02 | 3.39 | 3.72 | -0.20 | 0.19 | 0.22 | 1.646 | 1.127 | 108.49 | 20.8 |
| 9.6 | 0.93 | 1.99 | 1.09 | 0.16 | -0.19 | -0.65 | 4.11 | 3.57 | 3.67 | -0.17 | 0.10 | 0.12 | 1.636 | 1.156 | 112.52 | 21.6 |
| 9.7 | 0.63 | 1.86 | 1.00 | 0.14 | -0.15 | -0.67 | 4.01 | 3.75 | 3.72 | -0.19 | 0.05 | 0.00 | 1.607 | 1.190 | 117.00 | 22.4 |
| 9.8 | 0.45 | 1.66 | 0.80 | 0.16 | -0.11 | -0.64 | 3.87 | 3.84 | 3.66 | -0.21 | 0.01 | -0.13 | 1.562 | 1.213 | 120.49 | 22.9 |
| 9.9 | 0.23 | 1.51 | 0.69 | 0.20 | -0.04 | -0.54 | 3.66 | 3.80 | 3.55 | -0.22 | 0.06 | -0.24 | 1.512 | 1.215 | 121.89 | 22.9 |
| 10.0 | 0.21 | 1.46 | 0.64 | 0.22 | -0.07 | -0.47 | 3.37 | 3.84 | 3.43 | -0.24 | 0.13 | -0.19 | 1.483 | 1.196 | 121.21 | 22.5 |
| 10.1 | 0.25 | 1.30 | 0.64 | 0.34 | -0.14 | -0.55 | 3.24 | 3.93 | 3.40 | -0.21 | 0.13 | -0.22 | 1.471 | 1.197 | 122.49 | 22.5 |
| 10.2 | 0.30 | 1.14 | 0.53 | 0.34 | -0.20 | -0.54 | 3.16 | 3.94 | 3.37 | -0.06 | 0.07 | -0.37 | 1.451 | 1.203 | 124.33 | 22.8 |
| 10.3 | 0.27 | 0.96 | 0.50 | 0.28 | -0.15 | -0.43 | 3.14 | 3.95 | 3.29 | -0.04 | 0.00 | -0.45 | 1.429 | 1.210 | 126.35 | 22.8 |
| 10.4 | 0.20 | 0.83 | 0.42 | 0.26 | -0.10 | -0.35 | 3.11 | 3.88 | 3.31 | 0.00 | 0.02 | -0.48 | 1.405 | 1.222 | 128.78 | 23.1 |
| 10.5 | 0.09 | 0.69 | 0.26 | 0.17 | -0.10 | -0.30 | 2.99 | 3.89 | 3.22 | 0.00 | 0.02 | -0.48 | 1.366 | 1.232 | 131.16 | 23.6 |
| 10.6 | 0.09 | 0.52 | 0.17 | 0.18 | -0.07 | -0.26 | 2.87 | 3.81 | 3.05 | -0.09 | 0.03 | -0.52 | 1.326 | 1.223 | 131.43 | 23.5 |
| 10.7 | 0.03 | 0.43 | 0.24 | 0.24 | -0.08 | -0.21 | 2.83 | 3.76 | 2.90 | -0.07 | 0.07 | -0.55 | 1.306 | 1.212 | 131.41 | 23.2 |
| 10.8 | -0.06 | 0.27 | 0.26 | 0.26 | -0.13 | -0.12 | 2.66 | 3.75 | 2.93 | -0.04 | 0.08 | -0.65 | 1.279 | 1.216 | 133.13 | 23.4 |
| 10.9 | 0.00 | 0.11 | 0.20 | 0.28 | -0.16 | 0.06 | 2.52 | 3.65 | 2.88 | 0.02 | 0.05 | -0.61 | 1.249 | 1.208 | 133.43 | 23.2 |
| 11.0 | 0.03 | -0.06 | 0.19 | 0.22 | -0.18 | 0.14 | 2.45 | 3.58 | 2.85 | 0.09 | 0.01 | -0.52 | 1.227 | 1.206 | 134.46 | 23.3 |
| 11.1 | 0.03 | -0.26 | 0.10 | 0.15 | -0.16 | 0.18 | 2.38 | 3.42 | 2.90 | 0.05 | -0.04 | -0.45 | 1.195 | 1.212 | 136.40 | 23.8 |
| 11.2 | 0.05 | -0.36 | -0.10 | 0.16 | -0.11 | 0.19 | 2.31 | 3.18 | 2.78 | 0.02 | -0.06 | -0.40 | 1.145 | 1.203 | 136.60 | 24.0 |
| 11.3 | 0.06 | -0.39 | -0.09 | 0.16 | -0.07 | 0.23 | 2.27 | 3.00 | 2.58 | 0.03 | -0.03 | -0.37 | 1.114 | 1.175 | 134.62 | 23.6 |
| 11.4 | 0.04 | -0.42 | -0.12 | 0.14 | -0.08 | 0.26 | 2.20 | 2.84 | 2.56 | 0.02 | 0.00 | -0.28 | 1.089 | 1.164 | 134.45 | 23.6 |
| 11.5 | 0.06 | -0.42 | -0.24 | 0.14 | -0.09 | 0.21 | 2.11 | 2.67 | 2.42 | 0.00 | 0.01 | -0.22 | 1.051 | 1.142 | 133.05 | 23.5 |
| 11.6 | 0.10 | -0.40 | -0.22 | 0.17 | -0.12 | 0.20 | 2.07 | 2.55 | 2.21 | -0.01 | 0.01 | -0.25 | 1.026 | 1.109 | 130.37 | 22.9 |
| 11.7 | 0.10 | -0.38 | -0.12 | 0.21 | -0.14 | 0.23 | 2.05 | 2.42 | 2.09 | 0.03 | -0.01 | -0.21 | 1.014 | 1.078 | 127.84 | 22.2 |
| 11.8 | 0.10 | -0.36 | -0.07 | 0.17 | -0.14 | 0.22 | 2.03 | 2.32 | 2.05 | 0.09 | -0.05 | -0.17 | 1.006 | 1.060 | 126.78 | 21.8 |
| 11.9 | 0.05 | -0.35 | -0.04 | 0.12 | -0.10 | 0.21 | 2.01 | 2.22 | 2.00 | 0.05 | -0.06 | -0.15 | 0.992 | 1.047 | 126.25 | 21.6 |
| 12.0 | -0.01 | -0.33 | -0.03 | 0.16 | -0.08 | 0.22 | 1.93 | 2.12 | 1.96 | 0.02 | -0.05 | -0.13 | 0.969 | 1.032 | 125.56 | 21.6 |
| 12.1 | -0.04 | -0.28 | -0.02 | 0.18 | -0.08 | 0.20 | 1.81 | 2.00 | 1.90 | 0.07 | -0.04 | -0.10 | 0.947 | 1.006 | 123.40 | 21.2 |
| 12.2 | -0.02 | -0.22 | 0.00 | 0.13 | -0.08 | 0.19 | 1.69 | 1.94 | 1.85 | 0.08 | -0.05 | -0.10 | 0.935 | 0.976 | 120.73 | 20.4 |
| 12.3 | 0.02 | -0.20 | 0.01 | 0.15 | -0.08 | 0.20 | 1.60 | 1.90 | 1.80 | 0.04 | -0.05 | -0.09 | 0.925 | 0.955 | 119.08 | 19.9 |
| 12.4 | 0.07 | -0.17 | 0.03 | 0.19 | -0.08 | 0.19 | 1.49 | 1.81 | 1.76 | 0.08 | -0.05 | -0.05 | 0.913 | 0.924 | 116.12 | 19.2 |
| 12.5 | 0.18 | -0.09 | 0.02 | 0.17 | -0.09 | 0.14 | 1.44 | 1.78 | 1.73 | 0.13 | -0.06 | -0.05 | 0.919 | 0.899 | 113.85 | 18.2 |
| 12.6 | 0.24 | -0.09 | 0.02 | 0.14 | -0.08 | 0.15 | 1.45 | 1.80 | 1.65 | 0.15 | -0.09 | -0.09 | 0.919 | 0.887 | 113.33 | 17.8 |
| 12.7 | 0.25 | -0.13 | 0.04 | 0.11 | -0.07 | 0.17 | 1.44 | 1.75 | 1.59 | 0.16 | -0.09 | -0.08 | 0.908 | 0.878 | 112.98 | 17.7 |
| 12.8 | 0.27 | -0.14 | 0.06 | 0.08 | -0.06 | 0.18 | 1.39 | 1.66 | 1.54 | 0.17 | -0.11 | -0.06 | 0.893 | 0.855 | 110.92 | 17.2 |
| 12.9 | 0.32 | -0.10 | 0.08 | 0.06 | -0.03 | 0.17 | 1.36 | 1.59 | 1.47 | 0.16 | -0.12 | -0.02 | 0.889 | 0.829 | 108.42 | 16.5 |
| 13.0 | 0.35 | -0.09 | 0.12 | 0.05 | -0.01 | 0.14 | 1.35 | 1.54 | 1.42 | 0.15 | -0.10 | -0.03 | 0.886 | 0.811 | 106.81 | 16.0 |
| 13.1 | 0.36 | -0.07 | 0.16 | 0.04 | -0.01 | 0.14 | 1.33 | 1.45 | 1.37 | 0.15 | -0.10 | -0.04 | 0.879 | 0.787 | 104.45 | 15.4 |
| 13.2 | 0.39 | 0.00 | 0.22 | 0.02 | 0.02 | 0.16 | 1.30 | 1.39 | 1.33 | 0.16 | -0.10 | -0.04 | 0.882 | 0.759 | 101.53 | 14.4 |
| 13.3 | 0.42 | 0.05 | 0.26 | 0.00 | 0.03 | 0.17 | 1.29 | 1.36 | 1.33 | 0.15 | -0.08 | -0.03 | 0.891 | 0.744 | 100.31 | 13.8 |
| 13.4 | 0.43 | 0.08 | 0.28 | -0.02 | 0.03 | 0.18 | 1.26 | 1.34 | 1.31 | 0.14 | -0.08 | 0.00 | 0.890 | 0.730 | 99.19 | 13.4 |
| 13.5 | 0.45 | 0.09 | 0.30 | -0.03 | 0.05 | 0.16 | 1.22 | 1.31 | 1.29 | 0.12 | -0.08 | 0.02 | 0.890 | 0.716 | 98.00 | 13.0 |
| 13.6 | 0.48 | 0.11 | 0.30 | -0.02 | 0.07 | 0.15 | 1.19 | 1.25 | 1.26 | 0.12 | -0.04 | 0.02 | 0.884 | 0.698 | 96.25 | 12.6 |
| 13.7 | 0.51 | 0.15 | 0.32 | -0.03 | 0.05 | 0.16 | 1.14 | 1.20 | 1.20 | 0.12 | -0.01 | 0.03 | 0.880 | 0.670 | 93.05 | 11.9 |
| 13.8 | 0.60 | 0.20 | 0.38 | -0.05 | 0.02 | 0.15 | 1.10 | 1.15 | 1.17 | 0.11 | -0.02 | 0.06 | 0.894 | 0.638 | 89.20 | 10.8 |
| 13.9 | 0.67 | 0.26 | 0.43 | -0.06 | 0.01 | 0.12 | 1.13 | 1.13 | 1.16 | 0.10 | -0.03 | 0.06 | 0.917 | 0.621 | 87.56 | 10.0 |
| 14.0 | 0.70 | 0.31 | 0.46 | -0.07 | 0.02 | 0.11 | 1.15 | 1.12 | 1.16 | 0.10 | -0.05 | 0.06 | 0.931 | 0.615 | 87.29 | 9.6 |
| 14.5 | 0.73 | 0.47 | 0.56 | -0.06 | 0.04 | 0.07 | 1.17 | 1.09 | 1.13 | 0.02 | 0.01 | 0.03 | 0.964 | 0.586 | 86.12 | 8.4 |
| 15.0 | 0.74 | 0.55 | 0.59 | -0.10 | 0.04 | 0.05 | 1.27 | 1.10 | 1.15 | -0.01 | 0.03 | 0.06 | 0.990 | 0.592 | 89.95 | 8.3 |
| 15.5 | 0.65 | 0.55 | 0.65 | -0.07 | 0.01 | 0.03 | 1.15 | 1.03 | 1.04 | -0.06 | 0.03 | 0.07 | 0.964 | 0.558 | 87.59 | 7.5 |
| 16.0 | 0.76 | 0.66 | 0.78 | 0.01 | 0.00 | 0.03 | 1.07 | 0.95 | 0.99 | -0.08 | 0.06 | 0.04 | 0.993 | 0.504 | 81.81 | 6.0 |
| 16.5 | 0.98 | 0.81 | 0.83 | -0.01 | -0.04 | 0.02 | 1.07 | 0.96 | 1.08 | -0.04 | 0.02 | 0.08 | 1.053 | 0.490 | 81.99 | 5.5 |
| 17.0 | 0.94 | 0.90 | 0.88 | -0.01 | -0.05 | 0.02 | 1.23 | 0.99 | 1.05 | -0.10 | 0.01 | 0.02 | 1.079 | 0.505 | 86.93 | 5.7 |
| 17.5 | 0.85 | 0.91 | 0.93 | 0.07 | -0.03 | 0.01 | 1.18 | 1.06 | 1.04 | -0.12 | -0.01 | 0.06 | 1.076 | 0.509 | 90.23 | 5.8 |
| 18.0 | 0.97 | 0.98 | 1.06 | 0.16 | -0.02 | -0.01 | 1.24 | 1.14 | 1.20 | -0.05 | 0.02 | 0.06 | 1.131 | 0.527 | 96.13 | 6.2 |
| 18.5 | 0.90 | 0.93 | 0.84 | 0.14 | 0.01 | -0.04 | 1.36 | 1.27 | 1.30 | 0.10 | 0.03 | 0.01 | 1.113 | 0.588 | 110.27 | 7.5 |
| 19.0 | 0.78 | 0.82 | 0.84 | 0.00 | -0.04 | -0.01 | 1.31 | 1.23 | 1.22 | 0.05 | -0.04 | -0.03 | 1.074 | 0.583 | 112.28 | 7.4 |
| 19.5 | 0.81 | 0.82 | 0.88 | -0.03 | 0.04 | 0.02 | 1.30 | 1.24 | 1.30 | 0.03 | -0.01 | -0.04 | 1.088 | 0.587 | 116.06 | 7.5 |
| 20.0 | 0.78 | 0.82 | 0.76 | -0.02 | 0.01 | 0.05 | 1.32 | 1.22 | 1.35 | -0.03 | 0.07 | 0.07 | 1.074 | 0.604 | 122.38 | 7.9 |
| 20.5 | 0.85 | 0.84 | 0.79 | 0.05 | -0.05 | 0.01 | 1.37 | 1.27 | 1.29 | -0.08 | 0.07 | 0.02 | 1.090 | 0.601 | 124.90 | 7.8 |
| 21.0 | 0.77 | 0.89 | 0.83 | 0.08 | -0.10 | 0.02 | 1.48 | 1.33 | 1.48 | -0.05 | -0.03 | 0.07 | 1.114 | 0.641 | 136.50 | 8.8 |
| 21.5 | 0.61 | 0.79 | 0.66 | 0.17 | -0.06 | 0.02 | 1.54 | 1.61 | 1.64 | 0.08 | -0.06 | 0.06 | 1.101 | 0.725 | 158.01 | 11.0 |
| 22.0 | 0.48 | 0.56 | 0.46 | -0.04 | -0.01 | 0.00 | 1.48 | 1.58 | 1.43 | 0.15 | -0.05 | 0.02 | 1.019 | 0.735 | 163.81 | 11.7 |
| 22.5 | 0.31 | 0.30 | 0.31 | -0.04 | 0.07 | -0.05 | 1.54 | 1.51 | 1.44 | -0.01 | -0.05 | 0.02 | 0.958 | 0.781 | 178.03 | 13.8 |
| 23.0 | 0.12 | 0.21 | 0.20 | 0.01 | 0.04 | -0.07 | 1.53 | 1.45 | 1.49 | -0.08 | 0.05 | -0.03 | 0.915 | 0.813 | 189.49 | 15.4 |
| 23.5 | -0.01 | 0.10 | 0.10 | 0.05 | 0.04 | -0.02 | 1.29 | 1.33 | 1.24 | 0.00 | 0.01 | -0.04 | 0.821 | 0.783 | 186.58 | 16.5 |
| 24.0 | -0.19 | 0.02 | -0.14 | 0.03 | -0.08 | -0.02 | 1.20 | 1.33 | 1.26 | -0.03 | 0.02 | 0.03 | 0.764 | 0.828 | 201.30 | 19.6 |

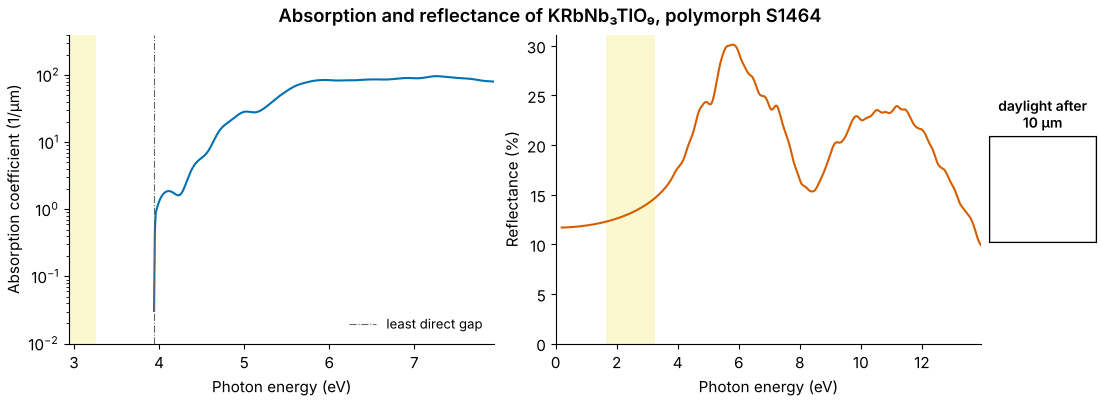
The absorption coefficient of the mean permittivity (left), and the reflectance face on as a mean over polarisations, smoothed by 0.05 eV (middle), moved up by 0.77 eV to HSE06's gap. Yellow marks the visible range. The square is the colour of daylight after 10 µm of the crystal, with no loss to reflection.

Daylight that has passed 10 µm of the crystal has the CIELAB coordinates L* 100, a* 0, b* 0, which is colourless. With no shift it has L* 100, a* 0, b* 0, which is colourless. Daylight and the eye are the CIE's standards, D65 and the observer of 1931. Excitons, which are left out, absorb below the gap, and so could colour it.

These are the most prominent peaks of the mean ε₂ between bands below 14 eV, after smoothing by 0.1 eV. The shares are those of the transitions within 0.25 eV of each, by the shells on which they start and end.

| Energy (eV) | ε₂ | Largest shares |
| --- | --- | --- |
| 5.74 | 7.05 | O p → Nb d 65% and O p → O p 15% |
| 9.70 | 3.79 | O p → Nb d 41% and O p → O p 14% |

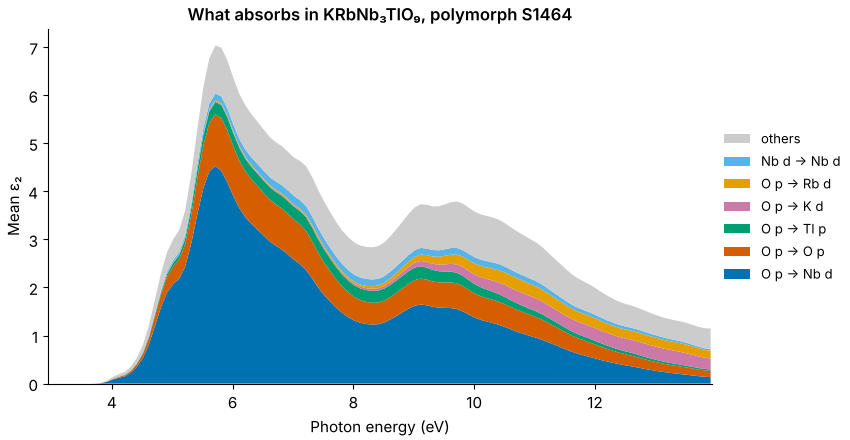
The mean ε₂, moved up by 0.77 eV to HSE06's gap, smoothed by 0.1 eV and split by the shells on which its transitions start and end. The shares are those at the coarser mesh's points, by the states' weights in the atoms' spheres.

#### Energy loss and films

A fast electron loses energy in proportion to −Im(1/ε), which peaks at a plasmon, where ε₁ passes through zero. A peak at which ε₁ stays far from zero comes from transitions between bands, and the main plasmon can lie above the range shown. Local fields, which are left out, move such peaks, and transitions above 30 eV count here only by their static part. The curve is highest near the end of its range, and isn't reliable there, since local fields can damp such a rise strongly and the calculated bands are running out.

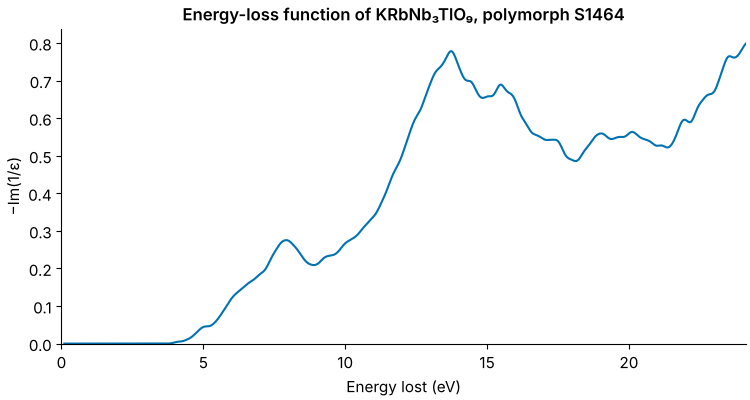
The loss function of the mean permittivity, as fast electrons would see it at small angles, moved up by 0.77 eV to HSE06's gap, smoothed by 0.1 eV.

| Peak (eV) | −Im(1/ε) | ε₁ there | ε₂ there |
| --- | --- | --- | --- |
| 13.74 | 0.78 | 0.35 | 1.16 |

A free-standing film of thickness d passes the share |(1 − r²) e^(iδ) / (1 − r² e^(2iδ))|² of the light, with r = (√ε − 1)/(√ε + 1) and δ = 2π √ε d/λ. The table gives it in %, for the mean permittivity.

| Wavelength (nm) | 50 nm | 200 nm | 1000 nm |
| --- | --- | --- | --- |
| 193 | 1.1 | 0.0 | 0.0 |
| 248 | 15.2 | 0.2 | 0.0 |
| 355 | 59.1 | 55.4 | 91.5 |
| 405 | 56.9 | 81.5 | 94.6 |
| 486 | 59.4 | 76.0 | 85.1 |
| 589 | 64.8 | 61.1 | 87.0 |
| 656 | 68.3 | 72.5 | 63.9 |
| 1064 | 83.2 | 79.2 | 91.0 |
| 1550 | 91.0 | 62.4 | 66.9 |
| 2500 | 96.3 | 69.4 | 66.6 |

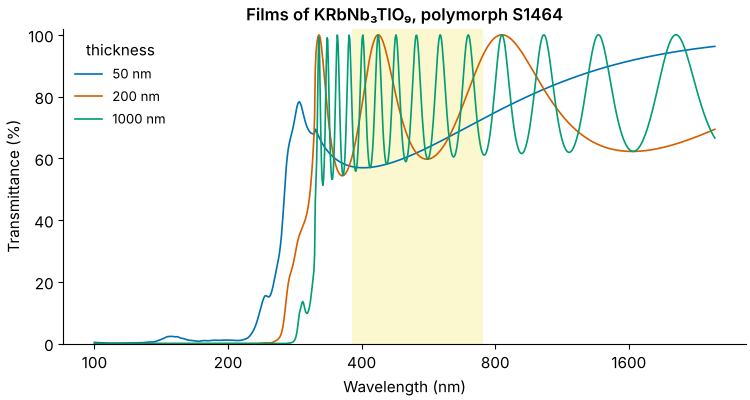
The transmittance of free-standing films of fine grains, with their interference fringes, moved up by 0.77 eV to HSE06's gap. Yellow marks the visible range.

#### Refractive index

Under the gap the principal indices are the roots of the tensor's eigenvalues, and the birefringence is the greatest less the least. The lattice's part, which lowers the index in the infrared, is left out.

| Wavelength (nm) | Least | Middle | Greatest | Mean | Birefringence |
| --- | --- | --- | --- | --- | --- |
| 355 | 2.236 | 2.300 | 2.328 | 2.288 | 0.092 |
| 405 | 2.171 | 2.219 | 2.238 | 2.209 | 0.067 |
| 486 | 2.117 | 2.154 | 2.169 | 2.146 | 0.052 |
| 589 | 2.082 | 2.113 | 2.127 | 2.108 | 0.045 |
| 656 | 2.069 | 2.098 | 2.112 | 2.093 | 0.042 |
| 1064 | 2.038 | 2.062 | 2.075 | 2.058 | 0.037 |
| 1550 | 2.028 | 2.051 | 2.064 | 2.048 | 0.035 |
| 2500 | 2.023 | 2.045 | 2.058 | 2.042 | 0.035 |
| 5000 | 2.021 | 2.042 | 2.055 | 2.039 | 0.034 |

The Abbe number is (n₅₈₉ − 1)/(n₄₈₆ − n₆₅₆) = 1.1077/0.05347 = 21. Infrared phonons and excitons, which are missing, would both lower it.

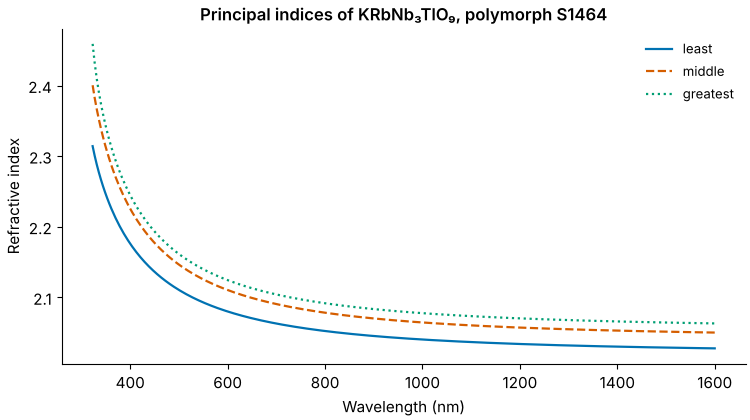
The three principal refractive indices where the crystal doesn't absorb by direct transitions, moved up by 0.77 eV to HSE06's gap. The lattice's part is left out.

Up to 2.96 eV the mean permittivity fits Sellmeier's form n² = 2.1866 + 1.9692 λ²/(λ² − 0.04413), with λ in µm, and misses by 2.5e-04 as a root mean square. From it come the group index, n − λ dn/dλ, and the dispersion of the group velocity, λ³/(2πc²) d²n/dλ². The lattice's part, which turns the dispersion negative in the infrared, is left out.

| Wavelength (nm) | Index | Group index | Dispersion (fs²/mm) |
| --- | --- | --- | --- |
| 486 | 2.147 | 2.406 | 847 |
| 589 | 2.108 | 2.264 | 571 |
| 656 | 2.093 | 2.213 | 473 |
| 1064 | 2.058 | 2.098 | 239 |
| 1550 | 2.048 | 2.066 | 154 |
| 2500 | 2.042 | 2.049 | 92 |

#### Excitons

The gap is indirect, so this is the exciton between the two band edges, and not the one that light makes directly. The band structure's run gave the edges' curvatures along x, y and z, as inverse masses in units of the free electron's: 0.268, 0.126, 0.115 for holes and 0.651, 0.068, 0.073 for electrons. Their means are 0.170 and 0.264, so the reduced mass is μ = 1/(0.170 + 0.264) = 2.306. With the electronic permittivity ε = 4.16, the hydrogen model binds an exciton by 13.606 eV × μ/ε² = 1817 meV, at a radius of 0.529 Å × ε/μ = 1.0 Å. That radius is under 8 Å, the least at which the model is trusted here, so the number only says that the exciton is tightly bound.

#### As a solar absorber

A film of thickness d with a mirror behind it absorbs the share 1 − exp(−2αd) of each energy in the standard spectrum AM1.5G (ASTM G173, 1000 W/m²), which gives its short-circuit current J. Its dark current is taken as the emission of a perfect absorber with its gap of 3.9201 eV, without spin–orbit coupling, at 300 K: J₀ = 2πq (kT)³ (x² + 2x + 2) exp(−x)/(h³c²) = 8.91e-60 mA/cm², with q the electron's charge and x the gap over kT. So a weak edge lowers the current, and isn't allowed to raise the open-circuit voltage, V = kT ln(J/J₀ + 1)/q. The efficiency is the greatest power on the diode's curve, J × V × the fill factor, over the sunlight's. All the sunlight above the gap would give 0.0 mA/cm² and 0.1%, which is Shockley and Queisser's limit. Defects, reflection and transport are left out.

| Thickness (nm) | J (mA/cm²) | Share of the light above the gap (%) | V (V) | Fill factor | Efficiency (%) |
| --- | --- | --- | --- | --- | --- |
| 50 | 0.00 | 7 | 3.348 | 0.955 | 0.0 |
| 100 | 0.00 | 14 | 3.364 | 0.955 | 0.0 |
| 200 | 0.01 | 25 | 3.379 | 0.955 | 0.0 |
| 500 | 0.01 | 45 | 3.395 | 0.956 | 0.0 |
| 1000 | 0.01 | 60 | 3.402 | 0.956 | 0.0 |
| 2000 | 0.01 | 69 | 3.406 | 0.956 | 0.0 |
| 5000 | 0.02 | 73 | 3.407 | 0.956 | 0.1 |

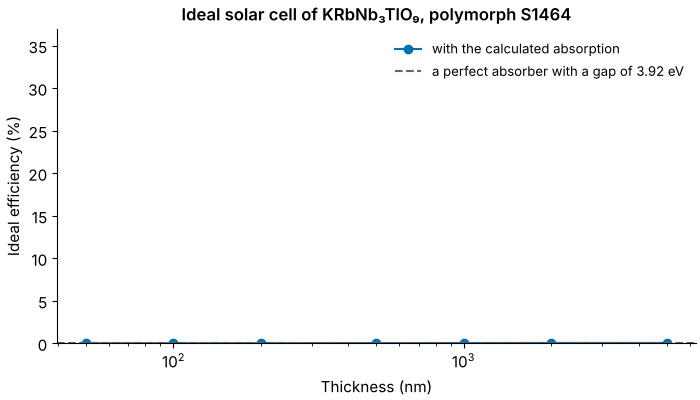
An ideal solar cell's efficiency against the film's thickness, with two passes of the light and a perfect absorber's dark current.

#### Error bars

Each value was found again from the coarser mesh's spectrum, and with the gap raised by its own error bar. Its error bar is the root of the sum of the two changes' squares. That covers the sampling of the Brillouin zone alone. The last column has each value with r²SCAN+rVV10's own gap, and so shows how much it hangs on the functional. Neither covers excitons, local fields or the lattice's motion.

|  | Finer mesh | Coarser mesh | Gap raised by its error bar | ± | With no shift |
| --- | --- | --- | --- | --- | --- |
| Mean electronic permittivity after the shift | 4.156 | 4.158 | 4.152 | 0.005 | 4.494 |
| Least principal permittivity | 4.080 | 4.082 | 4.077 | 0.004 | 4.397 |
| Greatest principal permittivity | 4.219 | 4.228 | 4.216 | 0.009 | 4.572 |
| Mean index at 589 nm | 2.1077 | 2.1086 | 2.1065 | 0.0015 | 2.2240 |
| Birefringence at 589 nm without local fields | 0.0449 | 0.0467 | 0.0448 | 0.0018 | 0.0623 |
| Abbe number | 20.7 | 20.7 | 20.8 | 0.1 | 14.0 |
| Energy at which absorption first reaches 1 per µm (eV) | 3.971 | 3.969 | 3.980 | 0.009 | 3.229 |
| Absorption 0.5 eV above the least direct gap (1/µm) | 5.03 | 5.64 | 5.03 | 0.61 | 4.12 |
| Absorption 1 eV above the least direct gap (1/µm) | 26.21 | 25.86 | 26.25 | 0.36 | 21.99 |
| Ideal solar efficiency of a 500 nm film (%) | 0.03 | 0.03 | 0.03 | 0.00 | 2.34 |
| Ideal solar efficiency of a 2 µm film (%) | 0.05 | 0.05 | 0.04 | 0.00 | 2.91 |
| Solar limit of a perfect absorber with the same gap (%) | 0.07 | 0.07 | 0.06 | 0.01 | 3.11 |
| Reflectance at 589 nm (%) | 12.70 | 12.72 | 12.69 | 0.02 | 14.41 |

The error bar of HSE06's gaps is the 0.0091 eV between its two meshes, and covers the mesh alone.

#### Limits

The shift rests on HSE06. Another hybrid can give another gap, which the error bars don't cover.

The exciton's radius is too small for the hydrogen model, so its binding is only a rough size.

Local fields differ between the axes, so they can change the birefringence by far more than its error bar here. A self-consistent response to a field includes them, and this spectrum doesn't.

Gaussians at a few k-points give the absorption just above the edge as separate bumps, and what they spill under the least direct gap is cut from ε₂ but kept in ε₁. So the onset and any thin film's efficiency are rough.



Further known sources of error: the limited number of empty bands.

## Carrier masses of KRbNb3TlO9 (S1464)

The bands are VASP's, in r²SCAN, with a Hubbard U where the polymorph has one.

The values are those of state S1464, which stands for the polymorph.

### The bands

The cell, in Å, is the one relaxed in r²SCAN+rVV10, with 60 atoms. Tensors below are in its Cartesian frame, directions in square brackets are the nearest short multiples of its vectors, within 8°, and k-points are fractions of its reciprocal vectors.

```
    9.5696     0.0071     0.0021
   -3.8713     9.0933     0.0108
   -0.8332    -3.0301    11.0704
```

The density was found in r²SCAN without spin–orbit coupling, in VASP, with plane waves to 500 eV on a 3×3×3 mesh. rVV10, which serves the forces, is left out.

VASP printed these iterations, with the energy, its change and the residuals:

```
       N       E                     dE             d eps       ncg     rms          rms(c)
DAV:   1    -0.100859699400E+04   -0.10086E+04   -0.71879E+01 14200   0.245E+01    0.473E+01
DAV:   2    -0.996785198175E+03    0.11812E+02   -0.47977E+01 14070   0.259E+01    0.124E+01
DAV:   3    -0.997031029094E+03   -0.24583E+00   -0.52900E+00 14490   0.918E+00    0.145E+01
DAV:   4    -0.997007813956E+03    0.23215E-01   -0.65983E-01 16100   0.270E+00    0.914E+00
DAV:   5    -0.996994546914E+03    0.13267E-01   -0.13132E-01 15370   0.160E+00    0.203E+00
DAV:   6    -0.996992351358E+03    0.21956E-02   -0.25642E-02 14520   0.898E-01    0.798E-01
DAV:   7    -0.996992084802E+03    0.26656E-03   -0.11956E-02 15500   0.327E-01    0.861E-01
DAV:   8    -0.996991542396E+03    0.54241E-03   -0.32936E-03 14310   0.280E-01    0.560E-01
DAV:   9    -0.996991444186E+03    0.98211E-04   -0.11953E-03 11990   0.144E-01    0.336E-01
DAV:  10    -0.996991355484E+03    0.88702E-04   -0.21766E-04  7400   0.967E-02    0.208E-01
DAV:  11    -0.996991378345E+03   -0.22862E-04   -0.14990E-04  6840   0.640E-02    0.690E-02
DAV:  12    -0.996991399797E+03   -0.21451E-04   -0.10316E-04  6510   0.606E-02    0.328E-02
DAV:  13    -0.996991411851E+03   -0.12054E-04   -0.84738E-05  6210   0.469E-02    0.164E-02
DAV:  14    -0.996991423984E+03   -0.12133E-04   -0.61147E-05  6060   0.450E-02    0.189E-02
DAV:  15    -0.996991428081E+03   -0.40966E-05   -0.39054E-05  6040   0.357E-02
   1 F= -.99699143E+03 E0= -.99699143E+03  d E =-.351221E-92
```

Transport needs the bands' slopes within a few kT of each edge, which a uniform mesh smooths over where a valley is narrow. So the levels were found on a 6×6×4 mesh. No band bends sharply enough near an edge to need a finer spacing there. The mesh has 76 distinct k-points. 25 valence and 16 conduction bands come within 1.2 eV of the edges, and BoltzTraP2 fitted each by a Fourier series that reaches 97 Å in real space. The density, the levels and the fit took 8047 s on 60 CPUs (AMD EPYC).

These are the levels in eV that VASP returned at those k-points, beginning with the nearest to either edge. V1 is the highest valence level and C1 the lowest conduction level.

| k | V3 | V2 | V1 | C1 | C2 | C3 |
| --- | --- | --- | --- | --- | --- | --- |
| (0.5, 0.5, 0.5) | 2.4452 | 2.5969 | 2.7474 | 5.9816 | 6.0017 | 6.0230 |
| (0, 0.5, 0) | 2.4046 | 2.6314 | 2.7113 | 5.8896 | 5.9513 | 5.9610 |
| (0, 0.5, 0.25) | 2.3995 | 2.6090 | 2.6947 | 5.8906 | 5.9368 | 5.9547 |
| (0, 0.333, 0) | 2.4231 | 2.6195 | 2.7100 | 5.8907 | 5.9476 | 5.9576 |
| (0, 0.333, −0.25) | 2.4242 | 2.5856 | 2.6911 | 5.8920 | 5.9279 | 5.9457 |
| (0.5, 0.5, 0.25) | 2.4678 | 2.5973 | 2.7389 | 5.9825 | 6.0142 | 6.0245 |
| (0.333, −0.333, 0.25) | 2.4513 | 2.5820 | 2.7385 | 5.9598 | 5.9858 | 5.9998 |
| (0, 0.167, 0) | 2.4536 | 2.5953 | 2.6970 | 5.8965 | 5.9354 | 5.9520 |
| (0.5, 0.333, 0.5) | 2.4448 | 2.5966 | 2.7367 | 5.9837 | 6.0027 | 6.0210 |
| (0, 0.333, 0.25) | 2.4392 | 2.6097 | 2.6959 | 5.9000 | 5.9450 | 5.9658 |
| (0, 0.5, 0.5) | 2.4031 | 2.5782 | 2.6789 | 5.9017 | 5.9135 | 5.9449 |
| (0.333, 0.5, 0.25) | 2.4596 | 2.5879 | 2.7330 | 5.9593 | 5.9884 | 5.9996 |
| (0.5, 0.333, −0.25) | 2.4303 | 2.6098 | 2.7329 | 5.9828 | 6.0006 | 6.0233 |
| (0.333, −0.333, 0.5) | 2.4598 | 2.5894 | 2.7305 | 5.9710 | 5.9881 | 6.0038 |
| (0.5, 0.5, 0) | 2.4971 | 2.5965 | 2.7303 | 5.9839 | 6.0237 | 6.0296 |
| (0, 0, 0) | 2.4694 | 2.5822 | 2.6848 | 5.9049 | 5.9233 | 5.9497 |
| (0, 0.333, 0.5) | 2.4385 | 2.5722 | 2.6770 | 5.9055 | 5.9243 | 5.9496 |
| (0.333, 0.5, 0.5) | 2.4364 | 2.5949 | 2.7291 | 5.9602 | 5.9790 | 6.0010 |
| (0, 0.167, −0.25) | 2.4680 | 2.5693 | 2.6788 | 5.9061 | 5.9244 | 5.9475 |
| (0.333, −0.167, 0.25) | 2.4363 | 2.5924 | 2.7272 | 5.9675 | 5.9850 | 6.0015 |
| (0, 0.167, 0.25) | 2.4665 | 2.6028 | 2.6904 | 5.9082 | 5.9478 | 5.9663 |
| (0, 0, 0.25) | 2.4759 | 2.5863 | 2.6782 | 5.9105 | 5.9387 | 5.9569 |
| (0.167, 0.333, −0.25) | 2.4050 | 2.6082 | 2.6844 | 5.9111 | 5.9455 | 5.9615 |
| (0.333, −0.333, 0) | 2.4956 | 2.5805 | 2.7233 | 5.9620 | 5.9977 | 6.0020 |
| (0.167, 0.167, −0.25) | 2.4424 | 2.5775 | 2.6720 | 5.9133 | 5.9432 | 5.9592 |
| (0.5, 0.333, 0.25) | 2.4778 | 2.5957 | 2.7206 | 5.9820 | 6.0165 | 6.0266 |
| (0.333, 0.5, 0) | 2.4773 | 2.6113 | 2.7201 | 5.9689 | 5.9962 | 6.0093 |
| (0, 0.167, 0.5) | 2.4778 | 2.5753 | 2.6747 | 5.9148 | 5.9403 | 5.9624 |
| (0.167, 0.5, 0.25) | 2.4211 | 2.5960 | 2.7114 | 5.9157 | 5.9471 | 5.9664 |
| (0.167, 0.167, 0) | 2.4113 | 2.6136 | 2.6992 | 5.9171 | 5.9532 | 5.9663 |
| (0.333, −0.167, 0.5) | 2.4601 | 2.5848 | 2.7175 | 5.9781 | 5.9889 | 6.0067 |
| (0.5, 0.167, 0.5) | 2.4493 | 2.5891 | 2.7175 | 5.9798 | 6.0046 | 6.0220 |
| (0.167, −0.333, 0) | 2.4779 | 2.5938 | 2.7143 | 5.9173 | 5.9607 | 5.9703 |
| (0.333, 0, 0.25) | 2.4266 | 2.5972 | 2.7173 | 5.9673 | 5.9896 | 6.0062 |
| (0.167, −0.333, 0.25) | 2.4576 | 2.5705 | 2.7146 | 5.9177 | 5.9462 | 5.9606 |
| (0.333, 0.333, 0.25) | 2.4415 | 2.6044 | 2.7160 | 5.9666 | 5.9869 | 6.0047 |
| (0.5, 0.333, 0) | 2.4540 | 2.6149 | 2.7159 | 5.9818 | 6.0169 | 6.0266 |
| (0.167, 0.5, −0.25) | 2.4201 | 2.6255 | 2.6889 | 5.9189 | 5.9579 | 5.9685 |
| (0, 0, 0.5) | 2.4838 | 2.5863 | 2.6739 | 5.9193 | 5.9486 | 5.9678 |
| (0.167, 0.5, 0) | 2.4309 | 2.6283 | 2.7101 | 5.9195 | 5.9612 | 5.9760 |
| (0.167, 0.333, 0) | 2.4022 | 2.6317 | 2.7062 | 5.9197 | 5.9579 | 5.9730 |
| (0.167, −0.167, 0) | 2.4824 | 2.5704 | 2.7019 | 5.9198 | 5.9497 | 5.9643 |
| (0.333, 0.5, −0.25) | 2.4503 | 2.6183 | 2.7148 | 5.9708 | 5.9868 | 6.0088 |
| (0.167, 0.5, 0.5) | 2.4167 | 2.5877 | 2.6934 | 5.9204 | 5.9363 | 5.9600 |
| (0.167, 0, 0) | 2.4447 | 2.5897 | 2.6904 | 5.9205 | 5.9450 | 5.9627 |
| (0.167, 0.333, 0.5) | 2.4291 | 2.5774 | 2.6846 | 5.9205 | 5.9360 | 5.9605 |
| (0.333, 0.167, 0.25) | 2.4283 | 2.5988 | 2.7136 | 5.9690 | 5.9871 | 6.0088 |
| (0.5, 0.167, −0.25) | 2.4294 | 2.6066 | 2.7131 | 5.9751 | 6.0027 | 6.0197 |
| (0.333, 0.333, 0.5) | 2.4337 | 2.5946 | 2.7120 | 5.9563 | 5.9779 | 5.9955 |
| (0.333, −0.333, −0.25) | 2.4981 | 2.5932 | 2.7110 | 5.9706 | 6.0003 | 6.0079 |
| (0.167, 0.167, 0.25) | 2.4312 | 2.5999 | 2.7108 | 5.9344 | 5.9546 | 5.9790 |
| (0.167, 0, −0.25) | 2.4847 | 2.5648 | 2.6694 | 5.9244 | 5.9497 | 5.9653 |
| (0.5, 0, 0.5) | 2.4582 | 2.5788 | 2.7100 | 5.9763 | 6.0015 | 6.0262 |
| (0.167, −0.167, 0.25) | 2.4617 | 2.5714 | 2.7094 | 5.9306 | 5.9482 | 5.9638 |
| (0.167, 0.333, 0.25) | 2.4216 | 2.6047 | 2.7085 | 5.9262 | 5.9490 | 5.9764 |
| (0.167, 0, 0.25) | 2.4468 | 2.5901 | 2.7085 | 5.9353 | 5.9561 | 5.9726 |
| (0.167, −0.333, −0.25) | 2.4783 | 2.6120 | 2.6904 | 5.9277 | 5.9675 | 5.9756 |
| (0.167, −0.333, 0.5) | 2.4580 | 2.5839 | 2.6972 | 5.9294 | 5.9527 | 5.9654 |
| (0.167, −0.167, −0.25) | 2.4996 | 2.5857 | 2.6820 | 5.9302 | 5.9622 | 5.9751 |
| (0.333, 0, 0.5) | 2.4568 | 2.5741 | 2.7043 | 5.9669 | 5.9878 | 6.0057 |
| (0.167, 0.167, 0.5) | 2.4586 | 2.5620 | 2.6835 | 5.9310 | 5.9461 | 5.9695 |
| (0.333, −0.167, 0) | 2.4460 | 2.5927 | 2.7036 | 5.9559 | 5.9883 | 5.9989 |
| (0.5, 0.167, 0.25) | 2.4552 | 2.5918 | 2.7036 | 5.9766 | 6.0107 | 6.0257 |
| (0.5, 0, 0.25) | 2.4343 | 2.5914 | 2.7023 | 5.9702 | 6.0102 | 6.0194 |
| (0.333, 0.333, −0.25) | 2.4197 | 2.6217 | 2.7015 | 5.9612 | 5.9740 | 6.0045 |
| (0.333, 0.333, 0) | 2.4195 | 2.6369 | 2.7012 | 5.9733 | 5.9827 | 6.0109 |
| (0.333, 0.167, 0.5) | 2.4531 | 2.5778 | 2.7004 | 5.9575 | 5.9845 | 5.9974 |
| (0.167, −0.167, 0.5) | 2.4794 | 2.5821 | 2.6943 | 5.9403 | 5.9618 | 5.9756 |
| (0.333, −0.167, −0.25) | 2.4907 | 2.5738 | 2.6934 | 5.9630 | 5.9957 | 6.0029 |
| (0.167, 0, 0.5) | 2.4730 | 2.5737 | 2.6887 | 5.9417 | 5.9564 | 5.9782 |
| (0.333, 0.167, 0) | 2.4063 | 2.6254 | 2.6926 | 5.9572 | 5.9843 | 6.0068 |
| (0.5, 0.167, 0) | 2.4158 | 2.6236 | 2.6915 | 5.9723 | 6.0102 | 6.0207 |
| (0.333, 0, 0) | 2.4155 | 2.6113 | 2.6881 | 5.9501 | 5.9854 | 6.0016 |
| (0.333, 0.167, −0.25) | 2.4304 | 2.5981 | 2.6856 | 5.9469 | 5.9805 | 5.9977 |
| (0.333, 0, −0.25) | 2.4580 | 2.5732 | 2.6808 | 5.9500 | 5.9894 | 5.9952 |
| (0.5, 0, 0) | 2.4129 | 2.6219 | 2.6820 | 5.9647 | 6.0089 | 6.0196 |

BoltzTraP2 returned 2.7474 eV for the valence band's top and 5.8873 eV for the conduction band's bottom. Their difference is a gap of 3.140 eV, against 3.154 eV in the run that relaxed the cell, which had rVV10 and other settings. A semilocal gap is too narrow, and a hybrid functional widens it by mixing in exact exchange. In separate runs in our DFT code, the dielectric-dependent hybrid of r²SCAN made this state's gap 1.343 eV wider than r²SCAN did, so for transport the two sides were moved that much further apart. That matters only for carriers that heat excites across it, and leaves the masses as they are.

A series can swing between its points, so 40 further k-points beside the edges were calculated and kept out of the fit:

| k | V1 calculated | V1 fitted | C1 calculated | C1 fitted |
| --- | --- | --- | --- | --- |
| (−0.012, 0.159, 0.007) | 2.6962 | 2.6963 | 5.8973 | 5.8973 |
| (−0.009, 0.185, −0.039) | 2.6977 | 2.6975 | 5.8953 | 5.8955 |
| (0.032, 0.12, −0.024) | 2.6909 | 2.6910 | 5.8995 | 5.8997 |
| (0.059, 0.205, −0.102) | 2.6927 | 2.6922 | 5.8956 | 5.8958 |
| (−0.012, 0.326, 0.007) | 2.7098 | 2.7098 | 5.8912 | 5.8912 |
| (−0.009, 0.352, −0.039) | 2.7100 | 2.7099 | 5.8893 | 5.8893 |
| (0.032, 0.286, −0.024) | 2.7069 | 2.7067 | 5.8918 | 5.8919 |
| (0.059, 0.371, −0.102) | 2.7035 | 2.7034 | 5.8915 | 5.8912 |
| (−0.012, 0.326, −0.243) | 2.6926 | 2.6926 | 5.8925 | 5.8926 |
| (−0.009, 0.352, −0.289) | 2.6886 | 2.6889 | 5.8938 | 5.8937 |
| (0.032, 0.286, −0.274) | 2.6828 | 2.6828 | 5.8962 | 5.8960 |
| (0.059, 0.371, −0.352) | 2.6802 | 2.6799 | 5.8977 | 5.8980 |
| (−0.012, 0.493, 0.007) | 2.7112 | 2.7112 | 5.8898 | 5.8898 |
| (−0.009, −0.481, −0.039) | 2.7109 | 2.7109 | 5.8898 | 5.8898 |
| (0.032, 0.453, −0.024) | 2.7103 | 2.7104 | 5.8906 | 5.8906 |
| (0.059, −0.462, −0.102) | 2.7048 | 2.7048 | 5.8949 | 5.8944 |
| (−0.012, 0.493, 0.257) | 2.6931 | 2.6931 | 5.8912 | 5.8912 |
| (−0.009, −0.481, 0.211) | 2.6979 | 2.6978 | 5.8894 | 5.8890 |
| (0.032, 0.453, 0.226) | 2.7000 | 2.6999 | 5.8931 | 5.8932 |
| (0.059, −0.462, 0.148) | 2.7086 | 2.7083 | 5.8920 | 5.8918 |
| (0.322, 0.493, 0.257) | 2.7311 | 2.7311 | 5.9568 | 5.9567 |
| (0.325, −0.481, 0.211) | 2.7331 | 2.7328 | 5.9581 | 5.9578 |
| (0.365, 0.453, 0.226) | 2.7303 | 2.7301 | 5.9679 | 5.9680 |
| (0.392, −0.462, 0.148) | 2.7364 | 2.7359 | 5.9724 | 5.9721 |
| (0.322, −0.341, 0.257) | 2.7378 | 2.7379 | 5.9569 | 5.9570 |
| (0.325, −0.315, 0.211) | 2.7361 | 2.7359 | 5.9576 | 5.9576 |
| (0.365, −0.38, 0.226) | 2.7408 | 2.7405 | 5.9653 | 5.9650 |
| (0.392, −0.295, 0.148) | 2.7316 | 2.7307 | 5.9703 | 5.9702 |
| (0.488, 0.326, −0.493) | 2.7352 | 2.7351 | 5.9829 | 5.9828 |
| (0.491, 0.352, 0.461) | 2.7366 | 2.7366 | 5.9825 | 5.9829 |
| (−0.468, 0.286, 0.476) | 2.7315 | 2.7314 | 5.9850 | 5.9853 |
| (−0.441, 0.371, 0.398) | 2.7352 | 2.7349 | 5.9835 | 5.9839 |
| (0.488, 0.493, 0.257) | 2.7395 | 2.7395 | 5.9818 | 5.9817 |
| (0.491, −0.481, 0.211) | 2.7380 | 2.7379 | 5.9824 | 5.9823 |
| (−0.468, 0.453, 0.226) | 2.7328 | 2.7328 | 5.9834 | 5.9835 |
| (−0.441, −0.462, 0.148) | 2.7280 | 2.7278 | 5.9836 | 5.9844 |
| (0.488, 0.493, −0.493) | 2.7472 | 2.7472 | 5.9814 | 5.9815 |
| (0.491, −0.481, 0.461) | 2.7473 | 2.7474 | 5.9815 | 5.9816 |
| (−0.468, 0.453, 0.476) | 2.7459 | 2.7459 | 5.9819 | 5.9819 |
| (−0.441, −0.462, 0.398) | 2.7410 | 2.7407 | 5.9809 | 5.9805 |

Over all the bands, weighted by how near each level is to its edge, the root mean square miss is 0.5 meV. The series overshoots the calculated edges by 2 meV at most.

### Valleys and band edges

A valley is a minimum of a band's distance from the gap. Minima with a barrier of under 15 meV between them count as one valley, which is placed at a point of symmetry if it holds one, and its depth is that of its lowest point. These lie within 0.3 eV of their edge. Copies are those that symmetry makes, less any that are joined in that way, and more copies or bands hold more carriers at the same energy.

| Carriers | k | Depth (eV) | Copies | Bands |
| --- | --- | --- | --- | --- |
| holes | (0.5, 0.5, 0.5) | 0.000 | 1 | 1 |
| holes | (0, 0.5, 0) | 0.109 | 1 | 1 |
| holes | (0.5, 0.5, 0) | 0.240 | 1 | 1 |
| electrons | (0, 0.5, 0) | 0.000 | 1 | 1 |
| electrons | (0, 0.5, 0.5) | 0.026 | 1 | 1 |
| electrons | (0, 0.5, 0.5) | 0.057 | 1 | 1 |

The highest valence band is 0.08 eV wide among the calculated points, and the lowest conduction band 0.09 eV.

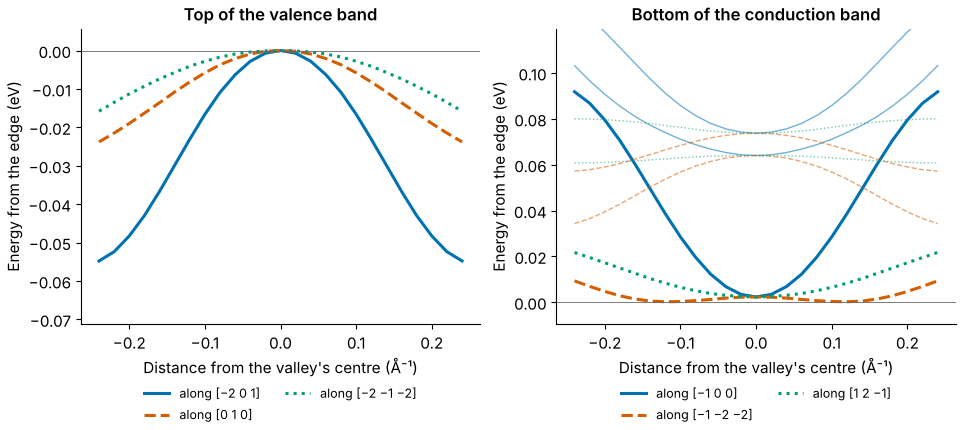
The interpolated bands of KRbNb3TlO9 (S1464) near each edge, in r²SCAN, along the three principal axes of that side's conductivity. Thick lines are the band at the edge, and thin ones any of the next three that come into view. The two panels have their own scales.

The band at the holes' edge, in eV from that edge, through k = (0.5, 0.5, 0.5):

| Distance (Å⁻¹) | Along [−2 0 1] | Along [0 1 0] | Along [−2 −1 −2] |
| --- | --- | --- | --- |
| −0.24 | −0.0548 | −0.0238 | −0.0158 |
| −0.22 | −0.0524 | −0.0215 | −0.0135 |
| −0.20 | −0.0483 | −0.0190 | −0.0113 |
| −0.18 | −0.0430 | −0.0163 | −0.0093 |
| −0.16 | −0.0367 | −0.0136 | −0.0074 |
| −0.14 | −0.0299 | −0.0108 | −0.0057 |
| −0.12 | −0.0231 | −0.0082 | −0.0041 |
| −0.10 | −0.0166 | −0.0058 | −0.0028 |
| −0.08 | −0.0109 | −0.0037 | −0.0017 |
| −0.06 | −0.0063 | −0.0021 | −0.0009 |
| −0.04 | −0.0028 | −0.0009 | −0.0004 |
| −0.02 | −0.0007 | −0.0002 | −0.0001 |
| 0.00 | 0.0000 | 0.0000 | 0.0000 |
| 0.02 | −0.0007 | −0.0002 | −0.0001 |
| 0.04 | −0.0028 | −0.0009 | −0.0004 |
| 0.06 | −0.0063 | −0.0021 | −0.0009 |
| 0.08 | −0.0109 | −0.0037 | −0.0017 |
| 0.10 | −0.0166 | −0.0058 | −0.0028 |
| 0.12 | −0.0231 | −0.0082 | −0.0041 |
| 0.14 | −0.0299 | −0.0108 | −0.0057 |
| 0.16 | −0.0367 | −0.0136 | −0.0074 |
| 0.18 | −0.0430 | −0.0163 | −0.0093 |
| 0.20 | −0.0483 | −0.0190 | −0.0113 |
| 0.22 | −0.0524 | −0.0215 | −0.0135 |
| 0.24 | −0.0548 | −0.0238 | −0.0158 |

Its rise is its mean move away from the gap at ±0.04 Å⁻¹, and a parabola has m/mₑ = 3.81 eV Å² × k² over that rise. These masses are the fitted series' at this one point, and the next section's average over all the warm carriers. A rise that is smaller than the fit's miss of 0.5 meV gives only a rough one.

| Along | Rise (meV) | Mass (mₑ) |
| --- | --- | --- |
| [−2 0 1] | 2.80 | 2.2 |
| [0 1 0] | 0.90 | 6.8 |
| [−2 −1 −2] | 0.40 | 15 |

The band at the electrons' edge, in eV from that edge, through k = (0, 0.5, 0):

| Distance (Å⁻¹) | Along [−1 0 0] | Along [−1 −2 −2] | Along [1 2 −1] |
| --- | --- | --- | --- |
| −0.24 | 0.0918 | 0.0093 | 0.0217 |
| −0.22 | 0.0868 | 0.0069 | 0.0195 |
| −0.20 | 0.0795 | 0.0047 | 0.0172 |
| −0.18 | 0.0705 | 0.0028 | 0.0149 |
| −0.16 | 0.0602 | 0.0014 | 0.0126 |
| −0.14 | 0.0494 | 0.0005 | 0.0103 |
| −0.12 | 0.0386 | 0.0002 | 0.0083 |
| −0.10 | 0.0285 | 0.0003 | 0.0065 |
| −0.08 | 0.0196 | 0.0007 | 0.0050 |
| −0.06 | 0.0122 | 0.0012 | 0.0038 |
| −0.04 | 0.0068 | 0.0018 | 0.0030 |
| −0.02 | 0.0034 | 0.0022 | 0.0025 |
| 0.00 | 0.0023 | 0.0023 | 0.0023 |
| 0.02 | 0.0034 | 0.0022 | 0.0025 |
| 0.04 | 0.0068 | 0.0018 | 0.0030 |
| 0.06 | 0.0122 | 0.0012 | 0.0038 |
| 0.08 | 0.0196 | 0.0007 | 0.0050 |
| 0.10 | 0.0285 | 0.0003 | 0.0065 |
| 0.12 | 0.0386 | 0.0002 | 0.0083 |
| 0.14 | 0.0494 | 0.0005 | 0.0103 |
| 0.16 | 0.0602 | 0.0014 | 0.0126 |
| 0.18 | 0.0705 | 0.0028 | 0.0149 |
| 0.20 | 0.0795 | 0.0047 | 0.0172 |
| 0.22 | 0.0868 | 0.0069 | 0.0195 |
| 0.24 | 0.0918 | 0.0093 | 0.0217 |

Its rises and masses are found in the same way.

| Along | Rise (meV) | Mass (mₑ) |
| --- | --- | --- |
| [−1 0 0] | 4.50 | 1.4 |
| [−1 −2 −2] | −0.50 | bends towards the gap |
| [1 2 −1] | 0.70 | 8.7 |

### Effective masses

The mass that counts for conduction averages over every valley and band that the carriers occupy. With one time τ between collisions, σ = ne²τ/m, so the calculated σ/τ and n give the tensor 1/m without any knowledge of τ.

For holes at 300 K, BoltzTraP2 returned these densities and conductivities, with σ/τ in 10¹⁶ S/(m s):

| Fermi level into the band (eV) | Holes per cm³ | xx | xy | xz | yy | yz | zz |
| --- | --- | --- | --- | --- | --- | --- | --- |
| −0.270 | 1.41×10¹⁶ | 0.0046 | 0.0007 | −0.0019 | 0.0023 | −0.0005 | 0.0024 |
| −0.250 | 3.05×10¹⁶ | 0.0099 | 0.0015 | −0.0040 | 0.0049 | −0.0011 | 0.0052 |
| −0.230 | 6.61×10¹⁶ | 0.0214 | 0.0033 | −0.0087 | 0.0106 | −0.0024 | 0.0114 |
| −0.210 | 1.43×10¹⁷ | 0.0464 | 0.0071 | −0.0189 | 0.0229 | −0.0052 | 0.0246 |
| −0.190 | 3.10×10¹⁷ | 0.1006 | 0.0154 | −0.0409 | 0.0497 | −0.0113 | 0.0533 |
| −0.170 | 6.73×10¹⁷ | 0.2179 | 0.0334 | −0.0886 | 0.1076 | −0.0245 | 0.1156 |
| −0.150 | 1.46×10¹⁸ | 0.4718 | 0.0723 | −0.1919 | 0.2330 | −0.0530 | 0.2503 |
| −0.130 | 3.16×10¹⁸ | 1.0205 | 0.1564 | −0.4151 | 0.5039 | −0.1147 | 0.5415 |
| −0.110 | 6.82×10¹⁸ | 2.2013 | 0.3372 | −0.8958 | 1.0864 | −0.2478 | 1.1690 |
| −0.090 | 1.47×10¹⁹ | 4.7222 | 0.7224 | −1.9236 | 2.3279 | −0.5331 | 2.5119 |
| −0.070 | 3.15×10¹⁹ | 10.0115 | 1.5276 | −4.0868 | 4.9239 | −1.1368 | 5.3438 |
| −0.050 | 6.65×10¹⁹ | 20.7159 | 3.1437 | −8.4932 | 10.1394 | −2.3795 | 11.1374 |

Between those rows, the 1.0×10¹⁷ holes per cm³ of a net doping of 10¹⁷ have this σ/τ, in the same unit:

```
    0.032399     0.004966    -0.013174
    0.004966     0.016001    -0.003640
   -0.013174    -0.003640     0.017181
```

Dividing by ne²/mₑ = 0.2818, also in that unit, gives 1/m in 1/mₑ:

```
    0.11497     0.01762    -0.04675
    0.01762     0.05678    -0.01292
   -0.04675    -0.01292     0.06097
```

Its principal masses are 6.8 along [2 0 −1], 19 along [0 1 0] and 30 along [2 1 2]. The conductivity mass of grains side by side is their harmonic mean, 12.9 mₑ. The Fermi level lies 0.219 eV from the edge, inside the gap, where one parabolic band of free electrons would hold 5.20×10¹⁵ per cm³. The density-of-states mass is therefore (1.00×10¹⁷/5.20×10¹⁵)^(2/3) = 7.18 mₑ.

With four different tenths of the k-points left out of the fit, though never the two at the edges, the conductivity mass is 12.93, 12.95, 13.12 and 13.01. Its largest change, 0.23 mₑ, is taken as the error from the sampling.

For electrons at 300 K, BoltzTraP2 returned these densities and conductivities, with σ/τ in 10¹⁶ S/(m s):

| Fermi level into the band (eV) | Electrons per cm³ | xx | xy | xz | yy | yz | zz |
| --- | --- | --- | --- | --- | --- | --- | --- |
| −0.280 | 1.24×10¹⁶ | 0.0103 | 0.0000 | 0.0001 | 0.0006 | 0.0002 | 0.0010 |
| −0.260 | 2.70×10¹⁶ | 0.0223 | 0.0000 | 0.0001 | 0.0013 | 0.0004 | 0.0021 |
| −0.240 | 5.84×10¹⁶ | 0.0484 | −0.0001 | 0.0003 | 0.0028 | 0.0010 | 0.0046 |
| −0.220 | 1.27×10¹⁷ | 0.1049 | −0.0001 | 0.0006 | 0.0060 | 0.0021 | 0.0101 |
| −0.200 | 2.75×10¹⁷ | 0.2273 | −0.0003 | 0.0013 | 0.0131 | 0.0045 | 0.0218 |
| −0.180 | 5.95×10¹⁷ | 0.4927 | −0.0007 | 0.0027 | 0.0283 | 0.0098 | 0.0472 |
| −0.160 | 1.29×10¹⁸ | 1.0673 | −0.0014 | 0.0059 | 0.0614 | 0.0213 | 0.1023 |
| −0.140 | 2.79×10¹⁸ | 2.3108 | −0.0031 | 0.0128 | 0.1328 | 0.0461 | 0.2215 |
| −0.120 | 6.04×10¹⁸ | 4.9961 | −0.0066 | 0.0274 | 0.2869 | 0.1000 | 0.4788 |
| −0.100 | 1.31×10¹⁹ | 10.7702 | −0.0140 | 0.0585 | 0.6170 | 0.2166 | 1.0315 |
| −0.080 | 2.81×10¹⁹ | 23.0715 | −0.0295 | 0.1221 | 1.3158 | 0.4689 | 2.2068 |
| −0.060 | 5.99×10¹⁹ | 48.7782 | −0.0600 | 0.2442 | 2.7554 | 1.0130 | 4.6535 |

Between those rows, the 1.0×10¹⁷ electrons per cm³ of a net doping of 10¹⁷ have this σ/τ, in the same unit:

```
    0.082813    -0.000110     0.000459
   -0.000110     0.004763     0.001650
    0.000459     0.001650     0.007940
```

Dividing by ne²/mₑ = 0.2818, also in that unit, gives 1/m in 1/mₑ:

```
    0.29388    -0.00039     0.00163
   -0.00039     0.01690     0.00586
    0.00163     0.00586     0.02818
```

Its principal masses are 3.4 along [1 0 0], over 30 along [1 2 2] and over 30 along [1 2 −1]. The conductivity mass of grains side by side is their harmonic mean, 8.85 mₑ. The Fermi level lies 0.226 eV from the edge, inside the gap, where one parabolic band of free electrons would hold 3.99×10¹⁵ per cm³. The density-of-states mass is therefore (1.00×10¹⁷/3.99×10¹⁵)^(2/3) = 8.56 mₑ.

With four different tenths of the k-points left out of the fit, though never the two at the edges, the conductivity mass is 8.864, 8.853, 8.934 and 8.866. Its largest change, 0.083 mₑ, is taken as the error from the sampling. BoltzTraP2's four fits and sums, for both carriers, took 14 s on 4 CPUs (AMD EPYC).

Hotter carriers reach further from the edge, where a band is no longer a parabola and other valleys begin:

| Carriers | T (K) | Lightest | Middle | Heaviest | Conductivity mass | Density-of-states mass |
| --- | --- | --- | --- | --- | --- | --- |
| holes | 300 | 6.79 | 19.3 | 29.7 | 12.9 | 7.18 |
| holes | 600 | 13.8 | over 30 | over 30 | 24.8 | 6.07 |
| holes | 900 | 21.8 | over 30 | over 30 | over 30 | 5.26 |
| electrons | 300 | 3.40 | over 30 | over 30 | 8.85 | 8.56 |
| electrons | 600 | 6.29 | over 30 | over 30 | 16.7 | 8.10 |
| electrons | 900 | 9.35 | over 30 | over 30 | 24.8 | 7.07 |

### The undoped crystal

A band holds carriers as N = 2(m kT/2πħ²)^(3/2) levels at its edge would, with m the density-of-states mass above. Heat then excites nᵢ = √(N_c N_v) exp(−E_g/2kT) of each kind. The gap is 3.140 + 1.343 = 4.483 eV, with the correction from the dielectric-dependent hybrid of r²SCAN, and is kept at its value for atoms at rest. Hybrids differ in how much exact exchange they mix in, and so in the gap. In the calculation of this polymorph's optics, HSE06 widens it by 3.920 − 3.155 = 0.765 eV. That would multiply nᵢ at 300 K by exp((1.343 − 0.765) eV/2kT), which is about 72000, and shows how uncertain nᵢ is.

| T (K) | N_c (per cm³) | N_v (per cm³) | E_g/2kT | nᵢ (per cm³) | Fermi level above the valence top (eV) |
| --- | --- | --- | --- | --- | --- |
| 300 | 6.29×10²⁰ | 4.83×10²⁰ | 86.70 | 1.22×10⁻¹⁷ | 2.238 |
| 600 | 1.64×10²¹ | 1.06×10²¹ | 43.35 | 196 | 2.230 |
| 900 | 2.45×10²¹ | 1.57×10²¹ | 28.90 | 5.51×10⁸ | 2.224 |

### Limits

A mass's error bar is its largest change when a tenth of the k-points is left out of the fit. That covers the sampling alone, and not the functional or the model. Spin–orbit coupling is left out of S1464, though heavy elements make up much of a band edge in the run that relaxed the cell, so that side's mass is uncertain. No Boltzmann mobility is given for holes. The holes' conductivity mass is over 3 electron masses, so they would go only about an atomic spacing between collisions, and band transport doesn't describe them. No Boltzmann mobility is given for electrons. The electrons' conductivity mass is over 3 electron masses, so they would go only about an atomic spacing between collisions, and band transport doesn't describe them. Whether the crystal can be doped is a question for its defects.

## Thermoelectric transport in KRbNb3TlO9 (S1464)

The bands are VASP's, in r²SCAN, with a Hubbard U where the polymorph has one.

The values are those of state S1464, which stands for the polymorph. The bands, and any rates of scattering, are those of the calculation of the carriers.

### From the bands alone

The Seebeck coefficient S is the mean entropy that a carrier takes with it, over its charge. It depends on how the time between collisions changes with energy, and not on its size, so with few carriers, all of one kind, the bands nearly settle it. Rigid bands are filled to each doping. Two simple models show how much it hangs on the scattering: one time for all carriers, and a rate in proportion to the density of states, as sound waves give. σ/τ is the conductivity for each second of that one time. A mean S is tr(σS)/tr σ, in which each direction counts by its conductivity, so off-diagonal terms can put it outside the three entries shown. The second model's rate can turn the sign of S, which is that model's doing and no prediction. Where heat excites about as many carriers as the doping gives, electrons and holes cancel in S, which then hangs on the gap and on the ratio of their times.

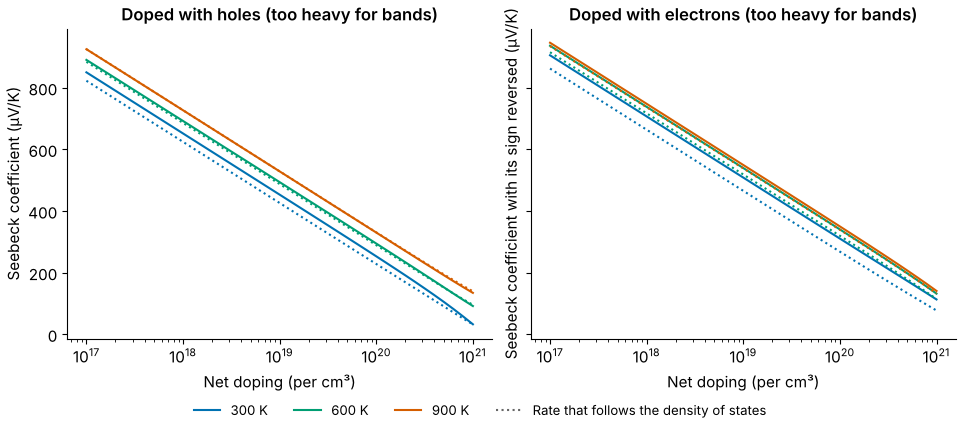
The Seebeck coefficient of KRbNb3TlO9 (S1464) from its bands alone, for grains side by side. Solid lines give every carrier the same time between collisions, and dotted ones a rate of scattering in proportion to the density of states. Where the carriers are too heavy for bands, the values are only formal.

With holes, which are too heavy for band transport, so that these are formal values, BoltzTraP2's sums give the following, with S in μV/K:

| T (K) | Net doping per cm³ | Fermi level into the band (eV) | S xx | S yy | S zz | Mean S | Mean S in the second model | σ/τ (S/(m s)) |
| --- | --- | --- | --- | --- | --- | --- | --- | --- |
| 300 | 10¹⁷ | −0.219 | +843 | +839 | +876 | +850 | +823 | 2.19×10¹⁴ |
| 300 | 3×10¹⁷ | −0.191 | +749 | +744 | +781 | +756 | +728 | 6.56×10¹⁴ |
| 300 | 10¹⁸ | −0.160 | +645 | +640 | +677 | +652 | +625 | 2.19×10¹⁵ |
| 300 | 3×10¹⁸ | −0.131 | +550 | +546 | +583 | +557 | +530 | 6.55×10¹⁵ |
| 300 | 10¹⁹ | −0.100 | +446 | +442 | +479 | +453 | +426 | 2.17×10¹⁶ |
| 300 | 3×10¹⁹ | −0.071 | +351 | +347 | +384 | +358 | +332 | 6.45×10¹⁶ |
| 300 | 10²⁰ | −0.039 | +246 | +242 | +280 | +253 | +228 | 2.06×10¹⁷ |
| 300 | 3×10²⁰ | −0.006 | +146 | +144 | +183 | +154 | +134 | 5.50×10¹⁷ |
| 300 | 10²¹ | +0.040 | +21 | +34 | +79 | +33 | +32 | 1.15×10¹⁸ |
| 600 | 10¹⁷ | −0.479 | +878 | +898 | +926 | +891 | +884 | 1.14×10¹⁴ |
| 600 | 3×10¹⁷ | −0.422 | +784 | +804 | +831 | +796 | +790 | 3.41×10¹⁴ |
| 600 | 10¹⁸ | −0.360 | +680 | +700 | +728 | +692 | +686 | 1.14×10¹⁵ |
| 600 | 3×10¹⁸ | −0.303 | +585 | +605 | +633 | +598 | +591 | 3.41×10¹⁵ |
| 600 | 10¹⁹ | −0.241 | +481 | +502 | +529 | +494 | +488 | 1.13×10¹⁶ |
| 600 | 3×10¹⁹ | −0.184 | +386 | +407 | +434 | +399 | +393 | 3.37×10¹⁶ |
| 600 | 10²⁰ | −0.120 | +281 | +303 | +330 | +295 | +289 | 1.09×10¹⁷ |
| 600 | 3×10²⁰ | −0.058 | +183 | +209 | +235 | +198 | +195 | 3.03×10¹⁷ |
| 600 | 10²¹ | +0.022 | +67 | +113 | +130 | +92 | +96 | 7.52×10¹⁷ |
| 900 | 10¹⁷ | −0.749 | +905 | +944 | +952 | +925 | +926 | 7.87×10¹³ |
| 900 | 3×10¹⁷ | −0.664 | +811 | +850 | +858 | +831 | +831 | 2.36×10¹⁴ |
| 900 | 10¹⁸ | −0.571 | +707 | +746 | +754 | +727 | +727 | 7.87×10¹⁴ |
| 900 | 3×10¹⁸ | −0.486 | +612 | +651 | +660 | +632 | +633 | 2.36×10¹⁵ |
| 900 | 10¹⁹ | −0.392 | +508 | +548 | +556 | +529 | +529 | 7.85×10¹⁵ |
| 900 | 3×10¹⁹ | −0.306 | +414 | +453 | +461 | +434 | +434 | 2.34×10¹⁶ |
| 900 | 10²⁰ | −0.211 | +309 | +350 | +357 | +330 | +331 | 7.65×10¹⁶ |
| 900 | 3×10²⁰ | −0.121 | +213 | +257 | +262 | +236 | +237 | 2.17×10¹⁷ |
| 900 | 10²¹ | −0.008 | +104 | +161 | +156 | +135 | +140 | 5.94×10¹⁷ |

With four different tenths of the k-points left out of the fit, the mean S at 300 K and 10¹⁹ holes per cm³ is +453.1, +453.1, +453.1 and +452.9.

With electrons, which are too heavy for band transport, so that these are formal values, BoltzTraP2's sums give the following, with S in μV/K:

| T (K) | Net doping per cm³ | Fermi level into the band (eV) | S xx | S yy | S zz | Mean S | Mean S in the second model | σ/τ (S/(m s)) |
| --- | --- | --- | --- | --- | --- | --- | --- | --- |
| 300 | 10¹⁷ | −0.226 | −908 | −867 | −889 | −906 | −862 | 3.18×10¹⁴ |
| 300 | 3×10¹⁷ | −0.198 | −814 | −772 | −794 | −811 | −768 | 9.55×10¹⁴ |
| 300 | 10¹⁸ | −0.167 | −710 | −669 | −690 | −707 | −664 | 3.18×10¹⁵ |
| 300 | 3×10¹⁸ | −0.138 | −615 | −574 | −596 | −612 | −569 | 9.54×10¹⁵ |
| 300 | 10¹⁹ | −0.107 | −512 | −470 | −492 | −509 | −466 | 3.17×10¹⁶ |
| 300 | 3×10¹⁹ | −0.078 | −417 | −376 | −397 | −414 | −371 | 9.47×10¹⁶ |
| 300 | 10²⁰ | −0.046 | −313 | −272 | −293 | −311 | −268 | 3.09×10¹⁷ |
| 300 | 3×10²⁰ | −0.015 | −219 | −179 | −198 | −217 | −176 | 8.74×10¹⁷ |
| 300 | 10²¹ | +0.025 | −116 | −79 | −90 | −113 | −77 | 2.40×10¹⁸ |
| 600 | 10¹⁷ | −0.502 | −938 | −915 | −922 | −936 | −915 | 1.69×10¹⁴ |
| 600 | 3×10¹⁷ | −0.445 | −843 | −821 | −828 | −842 | −821 | 5.08×10¹⁴ |
| 600 | 10¹⁸ | −0.383 | −740 | −717 | −724 | −738 | −717 | 1.69×10¹⁵ |
| 600 | 3×10¹⁸ | −0.326 | −645 | −623 | −630 | −644 | −623 | 5.07×10¹⁵ |
| 600 | 10¹⁹ | −0.263 | −541 | −519 | −526 | −540 | −519 | 1.69×10¹⁶ |
| 600 | 3×10¹⁹ | −0.206 | −446 | −424 | −431 | −445 | −424 | 5.05×10¹⁶ |
| 600 | 10²⁰ | −0.143 | −342 | −320 | −326 | −340 | −320 | 1.66×10¹⁷ |
| 600 | 3×10²⁰ | −0.084 | −245 | −224 | −229 | −244 | −224 | 4.77×10¹⁷ |
| 600 | 10²¹ | −0.013 | −133 | −114 | −117 | −132 | −115 | 1.36×10¹⁸ |
| 900 | 10¹⁷ | −0.784 | −946 | −942 | −945 | −946 | −935 | 1.13×10¹⁴ |
| 900 | 3×10¹⁷ | −0.699 | −851 | −848 | −851 | −852 | −841 | 3.40×10¹⁴ |
| 900 | 10¹⁸ | −0.605 | −748 | −745 | −747 | −748 | −737 | 1.13×10¹⁵ |
| 900 | 3×10¹⁸ | −0.520 | −653 | −650 | −653 | −653 | −642 | 3.40×10¹⁵ |
| 900 | 10¹⁹ | −0.427 | −549 | −546 | −549 | −550 | −539 | 1.13×10¹⁶ |
| 900 | 3×10¹⁹ | −0.341 | −454 | −452 | −454 | −455 | −444 | 3.38×10¹⁶ |
| 900 | 10²⁰ | −0.247 | −350 | −347 | −350 | −350 | −339 | 1.11×10¹⁷ |
| 900 | 3×10²⁰ | −0.158 | −253 | −252 | −254 | −253 | −243 | 3.22×10¹⁷ |
| 900 | 10²¹ | −0.054 | −140 | −145 | −145 | −141 | −133 | 9.34×10¹⁷ |

With four different tenths of the k-points left out of the fit, the mean S at 300 K and 10¹⁹ electrons per cm³ is −508.5, −508.7, −509.7 and −508.6.

### Limits

The error bar on a Seebeck coefficient from the bands alone is its largest change when a tenth of the k-points is left out of the fit. That covers the sampling alone, and not the functional or the model. Spin–orbit coupling is left out of S1464, though heavy elements make up much of a band edge in the run that relaxed the cell, so that side's mass is uncertain. No power factor is given for holes. The holes' conductivity mass is over 3 electron masses, so they would go only about an atomic spacing between collisions, and band transport doesn't describe them. No power factor is given for electrons. The electrons' conductivity mass is over 3 electron masses, so they would go only about an atomic spacing between collisions, and band transport doesn't describe them. The holes are so heavy that they may hop, and the Seebeck coefficient of a band then doesn't apply. The electrons are so heavy that they may hop, and the Seebeck coefficient of a band then doesn't apply. The bands are taken as rigid, and as they are at 0 K. Whether the crystal can be doped so far, or survives these temperatures, isn't decided here.
